# Simulated properties of Zn3Ag2As2O9, polymorph F2

The nominal charges in Zn3Ag2As2O9 are Zn +2, Ag +1, As +5 and O -2. A structure search gave the polymorphs and their orderings their names. “The learned potential” is the interatomic potential of that search. Our DFT code, like VASP, is a plane-wave DFT code. These logs supplement a report on the compound, whose other calculations supply the inputs that aren't derived here.

F2-1, one ordering of polymorph F2, as relaxed in r²SCAN+rVV10 with no U, in fractional coordinates:
P21; a 9.867, b 7.924, c 10.320, α 90.0, β 90.2, γ 90.0
Zn 2a 0.264 0.285 0.070
Zn 2a 0.265 0.313 0.432
Zn 2a 0.771 0.209 0.083
Zn 2a 0.761 0.220 0.431
Zn 2a 0.039 0.278 0.263
Zn 2a 0.531 0.240 0.251
Ag 2a 0.157 0.409 0.749
Ag 2a 0.341 0.594 0.253
Ag 2a 0.363 0.179 0.742
Ag 2a 0.175 0.873 0.224
As 2a 0.459 0.953 0.464
As 2a 0.467 0.925 0.034
As 2a 0.020 0.052 0.941
As 2a 0.033 0.059 0.518
O 2a 0.653 0.302 0.584
O 2a 0.656 0.278 0.936
O 2a 0.143 0.212 0.562
O 2a 0.014 0.197 0.823
O 2a 0.624 0.857 0.080
O 2a 0.623 0.913 0.428
O 2a 0.138 0.511 0.998
O 2a 0.134 0.575 0.447
O 2a 0.418 0.139 0.395
O 2a 0.426 0.103 0.114
O 2a 0.073 0.861 0.881
O 2a 0.080 0.878 0.593
O 2a 0.044 0.051 0.352
O 2a 0.129 0.100 0.063
O 2a 0.560 0.457 0.373
O 2a 0.529 0.448 0.128
O 2a 0.773 0.843 0.750
O 2a 0.717 0.164 0.256
Zn has 4 or 5 O at 1.90–2.31 Å; Ag has 4 or 5 O at 2.25–2.71 Å (uncounted ones from 2.81); As has 4 O at 1.67–1.72 Å; Ag–Ag contacts of 2.73 Å.
By those neighbours, the Zn polyhedra share corners with one another and form sheets; the Ag polyhedra share edges with one another and form isolated groups; no two As share an anion. All the bonds between cations and anions together form a three-dimensional network.

A calculation below may use another cell or other axes, or relax the structure again.

## Charges and bonding of Zn3Ag2As2O9 in polymorph F2

Values are for ordering F2-1 (P21) alone. It stands for 100% of this polymorph's weight at 300 K, which includes any orderings that have no DFT of their own.

Bader's analysis divides space at the surfaces across which the electron density has no gradient, so that each nucleus has a basin. The basins were found in the density of all electrons, rebuilt from the projector-augmented waves, with the weights of Yu and Trinkle in critic2. The smooth valence density was then added up in them, since a grid can't resolve the cusps at the nuclei.

The cell has 64 atoms, and these vectors in Å, which fix the axes x, y and z and all fractional coordinates: a₁ = (0.0000, -7.9239, 0.0000); a₂ = (-9.8666, 0.0000, -0.0001); a₃ = (0.0430, 0.0000, -10.3201). The density is that of r²SCAN+rVV10 in VASP at 600 eV, on a 2×2×2 mesh of k-points, and is tabulated on a grid of 144×180×180 points.

```
       N       E                     dE             d eps       ncg     rms          rms(c)
DAV:   1    -0.655588855236E+03   -0.65559E+03   -0.14791E+01 10040   0.248E+01    0.366E+00
DAV:   2    -0.655485695342E+03    0.10316E+00   -0.17381E+00  9104   0.212E+01    0.174E+00
DAV:   3    -0.655487120033E+03   -0.14247E-02   -0.24832E-01 11136   0.725E+00    0.833E-01
DAV:   4    -0.655486179022E+03    0.94101E-03   -0.43909E-02  9472   0.277E+00    0.248E-01
DAV:   5    -0.655486714746E+03   -0.53572E-03   -0.13396E-02  9360   0.919E-01    0.914E-02
DAV:   6    -0.655486871727E+03   -0.15698E-03   -0.27500E-03  8416   0.926E-01    0.372E-02
DAV:   7    -0.655486902377E+03   -0.30650E-04   -0.48659E-04  8192   0.288E-01    0.190E-02
DAV:   8    -0.655486893130E+03    0.92471E-05   -0.20168E-04  7088   0.183E-01    0.109E-02
DAV:   9    -0.655486896244E+03   -0.31138E-05   -0.55054E-05  5008   0.692E-02
   1 F= -.65548690E+03 E0= -.65548690E+03  d E =-.460673E-31
```

This is critic2's table, with the atoms in order of atomic number. Volumes are in bohr³, each of 0.14818 Å³. The last column has the valence electrons in each basin, and the columns cp, ncp and mult, which label the sites, aren't used. Nor are Pop and Lap, the sums of the whole density and its Laplacian, which the cusps spoil.

```
* Integrated atomic properties
# Integrable properties 1 to 4
# Id   cp   ncp   Name  Z   mult     Volume            Pop             Lap          electrons
  1    1    1      O    8   --   9.11324159E+01  9.18943787E+00 -3.49492736E-03  7.20981090E+00
  2    2    2      O    8   --   8.77378331E+01  9.20444056E+00 -8.75463355E-02  7.20850498E+00
  3    3    1      O    8   --   9.11324159E+01  9.18943787E+00 -3.49492735E-03  7.20981090E+00
  4    4    2      O    8   --   8.77378331E+01  9.20444056E+00 -8.75463355E-02  7.20850498E+00
  5    5    3      O    8   --   9.17240307E+01  9.18408122E+00  3.54665350E-02  7.20486654E+00
  6    6    4      O    8   --   1.00217382E+02  9.16207586E+00  3.70740944E-02  7.18453961E+00
  7    7    3      O    8   --   9.17240307E+01  9.18408122E+00  3.54665349E-02  7.20486654E+00
  8    8    4      O    8   --   1.00217382E+02  9.16207586E+00  3.70740943E-02  7.18453961E+00
  9    9    5      O    8   --   8.80280393E+01  9.16577609E+00 -1.62270494E-01  7.19637971E+00
  10   10   6      O    8   --   8.69526775E+01  9.21406791E+00 -4.99411937E-03  7.20992836E+00
  11   11   6      O    8   --   8.69526775E+01  9.21406791E+00 -4.99411937E-03  7.20992836E+00
  12   12   5      O    8   --   8.80280393E+01  9.16577609E+00 -1.62270494E-01  7.19637971E+00
  13   13   7      O    8   --   8.86851620E+01  9.20948842E+00  9.85968095E-02  7.22867836E+00
  14   14   8      O    8   --   8.94308105E+01  9.20638971E+00 -2.33619774E-01  7.21727785E+00
  15   15   8      O    8   --   8.94308105E+01  9.20638971E+00 -2.33619773E-01  7.21727785E+00
  16   16   7      O    8   --   8.86851620E+01  9.20948842E+00  9.85968095E-02  7.22867836E+00
  17   17   9      O    8   --   9.12355641E+01  9.27601472E+00  2.05694162E-02  7.24830137E+00
  18   18   10     O    8   --   9.34644918E+01  9.22515083E+00  8.09212178E-02  7.24077386E+00
  19   19   11     O    8   --   9.27299332E+01  9.24596282E+00 -6.34473939E-02  7.25273000E+00
  20   20   12     O    8   --   9.23976603E+01  9.22936362E+00 -5.80993738E-02  7.25115718E+00
  21   21   12     O    8   --   9.23976603E+01  9.22936362E+00 -5.80993738E-02  7.25115718E+00
  22   22   11     O    8   --   9.27299332E+01  9.24596282E+00 -6.34473939E-02  7.25273000E+00
  23   23   10     O    8   --   9.34644918E+01  9.22515083E+00  8.09212177E-02  7.24077386E+00
  24   24   9      O    8   --   9.12355641E+01  9.27601472E+00  2.05694162E-02  7.24830137E+00
  25   25   13     O    8   --   8.65669853E+01  9.21151921E+00 -6.42304671E-02  7.21980429E+00
  26   26   14     O    8   --   9.31750689E+01  9.20628733E+00  1.13351194E-01  7.22932384E+00
  27   27   14     O    8   --   9.31750689E+01  9.20628733E+00  1.13351194E-01  7.22932384E+00
  28   28   13     O    8   --   8.65669853E+01  9.21151921E+00 -6.42304672E-02  7.21980429E+00
  29   29   15     O    8   --   8.57355161E+01  9.24494313E+00 -2.27427210E-01  7.22203083E+00
  30   30   16     O    8   --   8.78437459E+01  9.21776198E+00  8.84370865E-02  7.22187023E+00
  31   31   16     O    8   --   8.78437459E+01  9.21776198E+00  8.84370865E-02  7.22187023E+00
  32   32   15     O    8   --   8.57355161E+01  9.24494313E+00 -2.27427210E-01  7.22203083E+00
  33   33   17     O    8   --   8.49102495E+01  9.23687198E+00 -1.88738850E-01  7.21949524E+00
  34   34   18     O    8   --   8.71572917E+01  9.22863137E+00 -2.53058035E-01  7.21980553E+00
  35   35   18     O    8   --   8.71572917E+01  9.22863137E+00 -2.53058035E-01  7.21980553E+00
  36   36   17     O    8   --   8.49102495E+01  9.23687198E+00 -1.88738850E-01  7.21949524E+00
  37   37   19     Zn   30  --   6.70335780E+01  2.78660817E+01  4.58367235E-02  1.06342421E+01
  38   38   20     Zn   30  --   6.50110464E+01  2.86758265E+01 -4.83423047E-02  1.06579875E+01
  39   39   19     Zn   30  --   6.70335780E+01  2.78660817E+01  4.58367235E-02  1.06342421E+01
  40   40   20     Zn   30  --   6.50110464E+01  2.86758265E+01 -4.83423047E-02  1.06579875E+01
  41   41   21     Zn   30  --   7.02677116E+01  3.09077095E+01  1.98037624E-01  1.06721158E+01
  42   42   22     Zn   30  --   6.73628026E+01  2.80093489E+01  2.72152031E-02  1.06586710E+01
  43   43   21     Zn   30  --   7.02677116E+01  3.09077095E+01  1.98037624E-01  1.06721158E+01
  44   44   22     Zn   30  --   6.73628026E+01  2.80093489E+01  2.72152031E-02  1.06586710E+01
  45   45   23     Zn   30  --   6.76514377E+01  2.85511407E+01  2.43526764E-01  1.06707788E+01
  46   46   23     Zn   30  --   6.76514377E+01  2.85511407E+01  2.43526764E-01  1.06707788E+01
  47   47   24     Zn   30  --   6.40448936E+01  2.76361367E+01 -1.33233968E-02  1.06380731E+01
  48   48   24     Zn   30  --   6.40448936E+01  2.76361367E+01 -1.33233968E-02  1.06380731E+01
  49   49   25     As   33  --   5.25578600E+01  2.90144077E+01  1.83615311E-01  1.22023641E+01
  50   50   26     As   33  --   5.30930293E+01  3.22812364E+01 -1.29373250E-01  1.22109398E+01
  51   51   27     As   33  --   5.29159563E+01  2.88646654E+01  2.21299613E-02  1.22145451E+01
  52   52   28     As   33  --   5.19265384E+01  2.93590959E+01  1.70166297E-01  1.22030642E+01
  53   53   28     As   33  --   5.19265384E+01  2.93590959E+01  1.70166297E-01  1.22030642E+01
  54   54   27     As   33  --   5.29159563E+01  2.88646654E+01  2.21299613E-02  1.22145451E+01
  55   55   26     As   33  --   5.30930293E+01  3.22812364E+01 -1.29373250E-01  1.22109398E+01
  56   56   25     As   33  --   5.25578600E+01  2.90144077E+01  1.83615311E-01  1.22023641E+01
  57   57   29     Ag   47  --   1.14851979E+02  4.66199687E+01  1.28834856E-01  1.82934814E+01
  58   58   30     Ag   47  --   1.17278702E+02  4.47021995E+01 -2.70746416E-02  1.83353279E+01
  59   59   30     Ag   47  --   1.17278702E+02  4.47021995E+01 -2.70746416E-02  1.83353279E+01
  60   60   29     Ag   47  --   1.14851979E+02  4.66199687E+01  1.28834856E-01  1.82934814E+01
  61   61   31     Ag   47  --   1.32991594E+02  4.47341659E+01  5.98597551E-02  1.83265473E+01
  62   62   32     Ag   47  --   1.26308160E+02  4.46766387E+01  1.14017245E-02  1.82965829E+01
  63   63   32     Ag   47  --   1.26308160E+02  4.46766387E+01  1.14017245E-02  1.82965829E+01
  64   64   31     Ag   47  --   1.32991594E+02  4.47341659E+01  5.98597551E-02  1.83265473E+01
------------------------------------------------------------------------------------------------
  Sum                            5.44484029E+03  1.27551377E+03 -5.36261938E-11  6.32000000E+02
```

critic2 took 17.8 s, reading the grids included, with 16 threads (AMD EPYC).

The basins hold 632.000 of the cell's 632 valence electrons, and fill 806.84 of its 806.84 Å³. An atom's charge is the valence count that the calculation gives it, less the electrons N in its basin. Its radius is that of a sphere of the basin's volume.

| Site | Atoms | Fractional position | Valence | N | Charge (e) | Volume (Å³) | Radius (Å) |
| --- | --- | --- | --- | --- | --- | --- | --- |
| Zn1 | 2 | 0.215 0.736 0.930 | 12 | 10.634 | +1.366 | 9.93 | 1.33 |
| Zn2 | 2 | 0.187 0.735 0.568 | 12 | 10.658 | +1.342 | 9.63 | 1.32 |
| Zn3 | 2 | 0.291 0.229 0.917 | 12 | 10.672 | +1.328 | 10.41 | 1.35 |
| Zn4 | 2 | 0.280 0.239 0.569 | 12 | 10.659 | +1.341 | 9.98 | 1.34 |
| Zn5 | 2 | 0.222 0.961 0.737 | 12 | 10.671 | +1.329 | 10.02 | 1.34 |
| Zn6 | 2 | 0.260 0.469 0.749 | 12 | 10.638 | +1.362 | 9.49 | 1.31 |
| Ag1 | 2 | 0.091 0.843 0.251 | 19 | 18.294 | +0.706 | 17.02 | 1.60 |
| Ag2 | 2 | 0.906 0.659 0.747 | 19 | 18.335 | +0.665 | 17.38 | 1.61 |
| Ag3 | 2 | 0.321 0.637 0.258 | 19 | 18.326 | +0.674 | 19.71 | 1.68 |
| Ag4 | 2 | 0.627 0.825 0.776 | 19 | 18.297 | +0.703 | 18.72 | 1.65 |
| As1 | 2 | 0.547 0.541 0.536 | 15 | 12.202 | +2.798 | 7.79 | 1.23 |
| As2 | 2 | 0.575 0.533 0.966 | 15 | 12.211 | +2.789 | 7.87 | 1.23 |
| As3 | 2 | 0.448 0.980 0.059 | 15 | 12.214 | +2.786 | 7.84 | 1.23 |
| As4 | 2 | 0.441 0.967 0.482 | 15 | 12.203 | +2.797 | 7.69 | 1.22 |
| O1 | 2 | 0.198 0.347 0.416 | 6 | 7.210 | -1.210 | 13.50 | 1.48 |
| O2 | 2 | 0.222 0.344 0.064 | 6 | 7.208 | -1.208 | 13.00 | 1.46 |
| O3 | 2 | 0.288 0.857 0.438 | 6 | 7.205 | -1.205 | 13.59 | 1.48 |
| O4 | 2 | 0.303 0.986 0.177 | 6 | 7.184 | -1.184 | 14.85 | 1.52 |
| O5 | 2 | 0.643 0.376 0.920 | 6 | 7.196 | -1.196 | 13.04 | 1.46 |
| O6 | 2 | 0.587 0.377 0.572 | 6 | 7.210 | -1.210 | 12.89 | 1.45 |
| O7 | 2 | 0.989 0.862 0.002 | 6 | 7.229 | -1.229 | 13.14 | 1.46 |
| O8 | 2 | 0.925 0.866 0.553 | 6 | 7.217 | -1.217 | 13.25 | 1.47 |
| O9 | 2 | 0.361 0.582 0.605 | 6 | 7.248 | -1.248 | 13.52 | 1.48 |
| O10 | 2 | 0.397 0.574 0.886 | 6 | 7.241 | -1.241 | 13.85 | 1.49 |
| O11 | 2 | 0.639 0.927 0.119 | 6 | 7.253 | -1.253 | 13.74 | 1.49 |
| O12 | 2 | 0.622 0.920 0.407 | 6 | 7.251 | -1.251 | 13.69 | 1.48 |
| O13 | 2 | 0.449 0.956 0.648 | 6 | 7.220 | -1.220 | 12.83 | 1.45 |
| O14 | 2 | 0.400 0.871 0.937 | 6 | 7.229 | -1.229 | 13.81 | 1.49 |
| O15 | 2 | 0.043 0.440 0.627 | 6 | 7.222 | -1.222 | 12.70 | 1.45 |
| O16 | 2 | 0.052 0.471 0.872 | 6 | 7.222 | -1.222 | 13.02 | 1.46 |
| O17 | 2 | 0.657 0.227 0.250 | 6 | 7.220 | -1.220 | 12.58 | 1.44 |
| O18 | 2 | 0.336 0.283 0.744 | 6 | 7.220 | -1.220 | 12.92 | 1.46 |

For an error bar the charges were found again in r²SCAN with lighter settings: 500 eV, a 2×1×1 mesh, a grid of 120×144×144 points and no rVV10.

```
* Integrated atomic properties
# Integrable properties 1 to 4
# Id   cp   ncp   Name  Z   mult     Volume            Pop             Lap          electrons
  1    1    1      O    8   --   9.11270202E+01  9.31191541E+00 -2.86746768E-02  7.21204638E+00
  2    2    2      O    8   --   8.77173768E+01  9.16297716E+00  6.49684323E-01  7.21054927E+00
  3    3    1      O    8   --   9.11270202E+01  9.31191541E+00 -2.86746768E-02  7.21204638E+00
  4    4    2      O    8   --   8.77173768E+01  9.16297716E+00  6.49684324E-01  7.21054927E+00
  5    5    3      O    8   --   9.16714785E+01  9.17340764E+00 -3.16569981E-02  7.20531976E+00
  6    6    4      O    8   --   1.00270755E+02  9.14418301E+00 -1.43647539E-01  7.18613530E+00
  7    7    3      O    8   --   9.16714785E+01  9.17340764E+00 -3.16569981E-02  7.20531976E+00
  8    8    4      O    8   --   1.00270755E+02  9.14418301E+00 -1.43647539E-01  7.18613530E+00
  9    9    5      O    8   --   8.79199330E+01  9.18266643E+00 -6.80028411E-01  7.19733138E+00
  10   10   6      O    8   --   8.69046907E+01  9.14875010E+00  5.56298527E-01  7.20987718E+00
  11   11   6      O    8   --   8.69046907E+01  9.14875010E+00  5.56298527E-01  7.20987718E+00
  12   12   5      O    8   --   8.79199330E+01  9.18266643E+00 -6.80028411E-01  7.19733138E+00
  13   13   7      O    8   --   8.86201722E+01  9.21808887E+00  3.75028911E-01  7.22773241E+00
  14   14   8      O    8   --   8.94000103E+01  9.18486363E+00  2.16931246E-01  7.21716952E+00
  15   15   8      O    8   --   8.94000103E+01  9.18486363E+00  2.16931246E-01  7.21716952E+00
  16   16   7      O    8   --   8.86201722E+01  9.21808887E+00  3.75028911E-01  7.22773241E+00
  17   17   9      O    8   --   9.14447202E+01  9.26188840E+00  1.95544031E-02  7.25001753E+00
  18   18   10     O    8   --   9.33800777E+01  9.17616808E+00  1.83776094E-01  7.24135246E+00
  19   19   11     O    8   --   9.27879630E+01  9.21343912E+00  2.03695368E-01  7.25340338E+00
  20   20   12     O    8   --   9.23913967E+01  9.18806150E+00 -5.45798385E-02  7.25196039E+00
  21   21   12     O    8   --   9.23913967E+01  9.18806150E+00 -5.45798385E-02  7.25196039E+00
  22   22   11     O    8   --   9.27879630E+01  9.21343912E+00  2.03695368E-01  7.25340338E+00
  23   23   10     O    8   --   9.33800777E+01  9.17616808E+00  1.83776094E-01  7.24135246E+00
  24   24   9      O    8   --   9.14447202E+01  9.26188840E+00  1.95544031E-02  7.25001753E+00
  25   25   13     O    8   --   8.66986921E+01  9.19534807E+00 -6.26669538E-03  7.22139215E+00
  26   26   14     O    8   --   9.31915224E+01  9.23910376E+00 -3.36062954E-01  7.23011031E+00
  27   27   14     O    8   --   9.31915224E+01  9.23910376E+00 -3.36062954E-01  7.23011031E+00
  28   28   13     O    8   --   8.66986921E+01  9.19534807E+00 -6.26669538E-03  7.22139215E+00
  29   29   15     O    8   --   8.58628031E+01  9.20613899E+00 -9.32796496E-01  7.22476033E+00
  30   30   16     O    8   --   8.78419004E+01  9.19149958E+00 -2.45039985E+00  7.22322314E+00
  31   31   16     O    8   --   8.78419004E+01  9.19149958E+00 -2.45039985E+00  7.22322314E+00
  32   32   15     O    8   --   8.58628031E+01  9.20613899E+00 -9.32796496E-01  7.22476033E+00
  33   33   17     O    8   --   8.49247131E+01  9.25865390E+00 -3.39587573E-01  7.22117916E+00
  34   34   18     O    8   --   8.71338902E+01  9.22327950E+00 -4.51129227E+00  7.22103755E+00
  35   35   18     O    8   --   8.71338902E+01  9.22327950E+00 -4.51129227E+00  7.22103755E+00
  36   36   17     O    8   --   8.49247131E+01  9.25865390E+00 -3.39587573E-01  7.22117916E+00
  37   37   19     Zn   30  --   6.69722134E+01  3.31715497E+01 -5.58504831E-02  1.06318238E+01
  38   38   20     Zn   30  --   6.48919303E+01  2.77967731E+01  3.53990854E-01  1.06556805E+01
  39   39   19     Zn   30  --   6.69722134E+01  3.31715497E+01 -5.58504831E-02  1.06318238E+01
  40   40   20     Zn   30  --   6.48919303E+01  2.77967731E+01  3.53990854E-01  1.06556805E+01
  41   41   21     Zn   30  --   7.01107414E+01  4.81803205E+01  3.58468462E+00  1.06695536E+01
  42   42   22     Zn   30  --   6.72367039E+01  2.74050152E+01  8.61222213E-01  1.06554110E+01
  43   43   21     Zn   30  --   7.01107414E+01  4.81803205E+01  3.58468462E+00  1.06695536E+01
  44   44   22     Zn   30  --   6.72367039E+01  2.74050152E+01  8.61222213E-01  1.06554110E+01
  45   45   23     Zn   30  --   6.75893953E+01  2.75240489E+01 -9.45035269E-03  1.06687298E+01
  46   46   23     Zn   30  --   6.75893953E+01  2.75240489E+01 -9.45035269E-03  1.06687298E+01
  47   47   24     Zn   30  --   6.39940746E+01  2.81555014E+01 -1.01477778E-02  1.06350623E+01
  48   48   24     Zn   30  --   6.39940746E+01  2.81555014E+01 -1.01477779E-02  1.06350623E+01
  49   49   25     As   33  --   5.26993569E+01  3.03696099E+01  1.04400999E-01  1.22048114E+01
  50   50   26     As   33  --   5.32006199E+01  3.52992661E+01  2.69110439E+00  1.22130704E+01
  51   51   27     As   33  --   5.30212307E+01  2.88840460E+01 -2.76397394E-02  1.22181487E+01
  52   52   28     As   33  --   5.19796283E+01  2.89976109E+01 -8.00004622E-02  1.22062322E+01
  53   53   28     As   33  --   5.19796283E+01  2.89976109E+01 -8.00004622E-02  1.22062322E+01
  54   54   27     As   33  --   5.30212307E+01  2.88840460E+01 -2.76397394E-02  1.22181487E+01
  55   55   26     As   33  --   5.32006199E+01  3.52992661E+01  2.69110439E+00  1.22130704E+01
  56   56   25     As   33  --   5.26993569E+01  3.03696099E+01  1.04401000E-01  1.22048114E+01
  57   57   29     Ag   47  --   1.14952636E+02  4.55516165E+01 -2.41866101E-01  1.82907627E+01
  58   58   30     Ag   47  --   1.17352422E+02  4.46896164E+01 -2.78485785E-01  1.83318183E+01
  59   59   30     Ag   47  --   1.17352422E+02  4.46896164E+01 -2.78485785E-01  1.83318183E+01
  60   60   29     Ag   47  --   1.14952636E+02  4.55516165E+01 -2.41866101E-01  1.82907627E+01
  61   61   31     Ag   47  --   1.33029314E+02  4.47235148E+01  1.79883609E-01  1.83219416E+01
  62   62   32     Ag   47  --   1.26100765E+02  4.46868411E+01  2.38178440E-01  1.82923645E+01
  63   63   32     Ag   47  --   1.26100765E+02  4.46868411E+01  2.38178440E-01  1.82923645E+01
  64   64   31     Ag   47  --   1.33029314E+02  4.47235148E+01  1.79883609E-01  1.83219416E+01
------------------------------------------------------------------------------------------------
  Sum                            5.44484029E+03  1.32223153E+03  1.01680886E-11  6.32000017E+02
```

critic2 took 7.9 s, reading the grids included, with 16 threads (AMD EPYC).

Then they were found with those settings in the hybrid HSE06.

```
       N       E                     dE             d eps       ncg     rms          rms(c)
DAV:   1    -0.380903278359E+03   -0.38090E+03   -0.11717E+01  2248   0.567E+01    0.591E+00
DAV:   2    -0.381290889208E+03   -0.38761E+00   -0.36593E+00  2216   0.799E+00    0.449E+00
DAV:   3    -0.381293517262E+03   -0.26281E-02   -0.21884E-01  2368   0.353E+00    0.329E+00
DAV:   4    -0.381282551685E+03    0.10966E-01   -0.48783E-02  1960   0.222E+00    0.237E+00
DAV:   5    -0.381277174499E+03    0.53772E-02   -0.11709E-02  1392   0.930E-01    0.172E+00
DAV:   6    -0.381274223325E+03    0.29512E-02   -0.62627E-03  1056   0.395E-01    0.126E+00
DAV:   7    -0.381272330126E+03    0.18932E-02   -0.15369E-03   752   0.217E-01    0.920E-01
DAV:   8    -0.381271288700E+03    0.10414E-02   -0.12827E-03   784   0.214E-01    0.662E-01
DAV:   9    -0.381270771433E+03    0.51727E-03   -0.11493E-03   752   0.187E-01    0.475E-01
DAV:  10    -0.381270521435E+03    0.25000E-03   -0.87351E-04   744   0.242E-01    0.337E-01
DAV:  11    -0.381270406103E+03    0.11533E-03   -0.63232E-04   704   0.176E-01    0.237E-01
DAV:  12    -0.381270362285E+03    0.43817E-04   -0.51506E-04   704   0.212E-01    0.166E-01
DAV:  13    -0.381270351225E+03    0.11060E-04   -0.39756E-04   704   0.165E-01    0.113E-01
DAV:  14    -0.381270360763E+03   -0.95379E-05   -0.34619E-04   704   0.162E-01
   1 F= -.38127036E+03 E0= -.38127036E+03  d E =-.949775E-63
```

```
* Integrated atomic properties
# Integrable properties 1 to 4
# Id   cp   ncp   Name  Z   mult     Volume            Pop             Lap          electrons
  1    1    1      O    8   --   9.19370776E+01  9.33201692E+00 -1.49258077E-02  7.23250973E+00
  2    2    2      O    8   --   8.84464274E+01  9.18233907E+00  6.53876971E-01  7.23031071E+00
  3    3    1      O    8   --   9.19370736E+01  9.33201703E+00 -1.49255954E-02  7.23250963E+00
  4    4    2      O    8   --   8.84464275E+01  9.18233907E+00  6.53873363E-01  7.23031076E+00
  5    5    3      O    8   --   9.23713666E+01  9.19324030E+00 -2.74486996E-02  7.22538919E+00
  6    6    4      O    8   --   1.01198737E+02  9.16708554E+00 -1.17334676E-01  7.20942927E+00
  7    7    3      O    8   --   9.23713666E+01  9.19324036E+00 -2.74486875E-02  7.22538907E+00
  8    8    4      O    8   --   1.01198737E+02  9.16708565E+00 -1.17335479E-01  7.20942921E+00
  9    9    5      O    8   --   8.86823135E+01  9.20298976E+00 -6.66308294E-01  7.21805973E+00
  10   10   6      O    8   --   8.77142688E+01  9.17019926E+00  5.11392273E-01  7.23155316E+00
  11   11   6      O    8   --   8.77142688E+01  9.17019927E+00  5.11392112E-01  7.23155336E+00
  12   12   5      O    8   --   8.86823070E+01  9.20298953E+00 -6.66308573E-01  7.21805960E+00
  13   13   7      O    8   --   8.93875391E+01  9.23888876E+00  4.09805273E-01  7.24884351E+00
  14   14   8      O    8   --   9.01986877E+01  9.20643737E+00  2.03125133E-01  7.23885951E+00
  15   15   8      O    8   --   9.01986916E+01  9.20643754E+00  2.03125131E-01  7.23885957E+00
  16   16   7      O    8   --   8.93875420E+01  9.23888890E+00  4.09804840E-01  7.24884357E+00
  17   17   9      O    8   --   9.21470310E+01  9.27969778E+00  3.40845094E-02  7.26825087E+00
  18   18   10     O    8   --   9.41285532E+01  9.19547049E+00  1.71017923E-01  7.26118278E+00
  19   19   11     O    8   --   9.35518466E+01  9.23003497E+00  1.65900449E-01  7.27047216E+00
  20   20   12     O    8   --   9.30400116E+01  9.20517412E+00 -5.77423174E-02  7.26936543E+00
  21   21   12     O    8   --   9.30400144E+01  9.20517411E+00 -5.77421733E-02  7.26936546E+00
  22   22   11     O    8   --   9.35518452E+01  9.23003493E+00  1.65901132E-01  7.27047215E+00
  23   23   10     O    8   --   9.41285560E+01  9.19547042E+00  1.71017475E-01  7.26118280E+00
  24   24   9      O    8   --   9.21470338E+01  9.27969772E+00  3.40841897E-02  7.26825087E+00
  25   25   13     O    8   --   8.74031375E+01  9.21542857E+00 -1.79527050E-02  7.24152152E+00
  26   26   14     O    8   --   9.40203880E+01  9.25890857E+00 -2.88707145E-01  7.25042243E+00
  27   27   14     O    8   --   9.40203928E+01  9.25890853E+00 -2.88709021E-01  7.25042267E+00
  28   28   13     O    8   --   8.74031388E+01  9.21542845E+00 -1.79528623E-02  7.24152157E+00
  29   29   15     O    8   --   8.65772769E+01  9.22738127E+00 -8.99807531E-01  7.24619896E+00
  30   30   16     O    8   --   8.86705105E+01  9.21357284E+00 -2.38322009E+00  7.24566940E+00
  31   31   16     O    8   --   8.86705108E+01  9.21357292E+00 -2.38321804E+00  7.24566942E+00
  32   32   15     O    8   --   8.65772709E+01  9.22738127E+00 -8.99807930E-01  7.24619882E+00
  33   33   17     O    8   --   8.56289012E+01  9.27706212E+00 -3.43011683E-01  7.23920932E+00
  34   34   18     O    8   --   8.78637670E+01  9.24170791E+00 -4.50254057E+00  7.23901906E+00
  35   35   18     O    8   --   8.78637638E+01  9.24170789E+00 -4.50253903E+00  7.23901885E+00
  36   36   17     O    8   --   8.56288988E+01  9.27706216E+00 -3.43005434E-01  7.23920930E+00
  37   37   19     Zn   30  --   6.60741996E+01  3.31561322E+01 -4.16692936E-02  1.06166072E+01
  38   38   20     Zn   30  --   6.40666899E+01  2.77825619E+01  3.61817808E-01  1.06414471E+01
  39   39   19     Zn   30  --   6.60741677E+01  3.31561294E+01 -4.16606200E-02  1.06166068E+01
  40   40   20     Zn   30  --   6.40666882E+01  2.77825619E+01  3.61817784E-01  1.06414472E+01
  41   41   21     Zn   30  --   6.90811212E+01  4.81658002E+01  3.56397454E+00  1.06555091E+01
  42   42   22     Zn   30  --   6.62946173E+01  2.73904045E+01  8.61233527E-01  1.06408865E+01
  43   43   21     Zn   30  --   6.90811131E+01  4.81657999E+01  3.56397227E+00  1.06555091E+01
  44   44   22     Zn   30  --   6.62946214E+01  2.73904050E+01  8.61233060E-01  1.06408866E+01
  45   45   23     Zn   30  --   6.66930168E+01  2.75084140E+01  5.13446976E-03  1.06532528E+01
  46   46   23     Zn   30  --   6.66930176E+01  2.75084139E+01  5.13443482E-03  1.06532527E+01
  47   47   24     Zn   30  --   6.32695137E+01  2.81441936E+01 -2.01430247E-02  1.06238924E+01
  48   48   24     Zn   30  --   6.32695229E+01  2.81441947E+01 -2.01411080E-02  1.06238927E+01
  49   49   25     As   33  --   5.13777122E+01  3.03136329E+01  9.20368868E-02  1.21468549E+01
  50   50   26     As   33  --   5.18508355E+01  3.52420310E+01  2.58859424E+00  1.21540798E+01
  51   51   27     As   33  --   5.17053055E+01  2.88284690E+01 -2.43573568E-02  1.21606355E+01
  52   52   28     As   33  --   5.06797888E+01  2.89405873E+01 -7.56967462E-02  1.21472734E+01
  53   53   28     As   33  --   5.06797933E+01  2.89405877E+01 -7.56968023E-02  1.21472738E+01
  54   54   27     As   33  --   5.17053030E+01  2.88284688E+01 -2.43574088E-02  1.21606353E+01
  55   55   26     As   33  --   5.18508415E+01  3.52420315E+01  2.58859625E+00  1.21540802E+01
  56   56   25     As   33  --   5.13777089E+01  3.03136325E+01  9.20370308E-02  1.21468546E+01
  57   57   29     Ag   47  --   1.14402131E+02  4.55462189E+01 -2.57202731E-01  1.82850952E+01
  58   58   30     Ag   47  --   1.16741544E+02  4.46793725E+01 -2.68124205E-01  1.83214809E+01
  59   59   30     Ag   47  --   1.16741541E+02  4.46793729E+01 -2.68124682E-01  1.83214810E+01
  60   60   29     Ag   47  --   1.14402131E+02  4.55462213E+01 -2.57202342E-01  1.82850953E+01
  61   61   31     Ag   47  --   1.31992518E+02  4.47081826E+01  1.43093383E-01  1.83068771E+01
  62   62   32     Ag   47  --   1.25223324E+02  4.46742550E+01  2.41099264E-01  1.82798499E+01
  63   63   32     Ag   47  --   1.25223331E+02  4.46742544E+01  2.41099115E-01  1.82798498E+01
  64   64   31     Ag   47  --   1.31992514E+02  4.47081789E+01  1.43093821E-01  1.83068770E+01
------------------------------------------------------------------------------------------------
  Sum                            5.44484029E+03  1.32223578E+03 -3.57661123E-11  6.32000017E+02
```

The error bar is the root of the sum of the squares of the two changes in each element's mean. It covers the settings and the choice between these two functionals, and not the choice of how to divide space.

| Element | First run (e) | Lighter settings (e) | HSE06 (e) | ± |
| --- | --- | --- | --- | --- |
| Zn | +1.345 | +1.347 | +1.361 | 0.014 |
| Ag | +0.687 | +0.691 | +0.702 | 0.012 |
| As | +2.792 | +2.789 | +2.848 | 0.058 |
| O | -1.221 | -1.222 | -1.243 | 0.020 |

Hirshfeld's rule divides space otherwise. It shares the density at each point among the atoms in proportion to their free, neutral densities, and usually gives smaller charges. Here it was applied to the smooth valence density of the first run.

```
* Integrated atomic properties
# Integrable properties 1 to 4
# Id   cp   ncp   Name  Z   mult     Volume            Pop             Lap          electrons
  1    1    1      O    8   --   5.73610976E+01  8.29453127E+00 -2.06169387E+00  6.33457488E+00
  2    2    2      O    8   --   5.59316383E+01  8.30432377E+00 -2.06360946E+00  6.32752371E+00
  3    3    1      O    8   --   5.73610976E+01  8.29453127E+00 -2.06169387E+00  6.33457488E+00
  4    4    2      O    8   --   5.59316383E+01  8.30432377E+00 -2.06360946E+00  6.32752371E+00
  5    5    3      O    8   --   5.85170284E+01  8.29973066E+00 -2.02653516E+00  6.34093867E+00
  6    6    4      O    8   --   6.35021125E+01  8.32356911E+00 -1.89313526E+00  6.36895006E+00
  7    7    3      O    8   --   5.85170284E+01  8.29973066E+00 -2.02653516E+00  6.34093867E+00
  8    8    4      O    8   --   6.35021125E+01  8.32356911E+00 -1.89313526E+00  6.36895006E+00
  9    9    5      O    8   --   5.66904505E+01  8.27764217E+00 -2.03555702E+00  6.32808438E+00
  10   10   6      O    8   --   5.62339101E+01  8.31615831E+00 -2.05446815E+00  6.33296485E+00
  11   11   6      O    8   --   5.62339101E+01  8.31615831E+00 -2.05446815E+00  6.33296485E+00
  12   12   5      O    8   --   5.66904505E+01  8.27764217E+00 -2.03555702E+00  6.32808438E+00
  13   13   7      O    8   --   5.64243931E+01  8.29215000E+00 -2.13523357E+00  6.33035932E+00
  14   14   8      O    8   --   5.76952744E+01  8.30402453E+00 -2.07763823E+00  6.33559060E+00
  15   15   8      O    8   --   5.76952744E+01  8.30402453E+00 -2.07763823E+00  6.33559060E+00
  16   16   7      O    8   --   5.64243931E+01  8.29215000E+00 -2.13523357E+00  6.33035932E+00
  17   17   9      O    8   --   5.64947585E+01  8.33722574E+00 -2.17522979E+00  6.32935435E+00
  18   18   10     O    8   --   5.78775061E+01  8.30015814E+00 -2.14326523E+00  6.33617742E+00
  19   19   11     O    8   --   5.65303011E+01  8.29720154E+00 -2.17126914E+00  6.32189199E+00
  20   20   12     O    8   --   5.67508867E+01  8.28591623E+00 -2.18992926E+00  6.32709634E+00
  21   21   12     O    8   --   5.67508867E+01  8.28591623E+00 -2.18992926E+00  6.32709634E+00
  22   22   11     O    8   --   5.65303011E+01  8.29720154E+00 -2.17126914E+00  6.32189199E+00
  23   23   10     O    8   --   5.78775061E+01  8.30015814E+00 -2.14326523E+00  6.33617742E+00
  24   24   9      O    8   --   5.64947585E+01  8.33722574E+00 -2.17522979E+00  6.32935435E+00
  25   25   13     O    8   --   5.51012086E+01  8.30551781E+00 -2.10637245E+00  6.33299952E+00
  26   26   14     O    8   --   5.79676943E+01  8.29842303E+00 -2.09306786E+00  6.34158097E+00
  27   27   14     O    8   --   5.79676943E+01  8.29842303E+00 -2.09306786E+00  6.34158097E+00
  28   28   13     O    8   --   5.51012086E+01  8.30551781E+00 -2.10637245E+00  6.33299952E+00
  29   29   15     O    8   --   5.49871403E+01  8.34365333E+00 -2.09337366E+00  6.34202425E+00
  30   30   16     O    8   --   5.58712075E+01  8.31891143E+00 -2.06616849E+00  6.34435019E+00
  31   31   16     O    8   --   5.58712075E+01  8.31891143E+00 -2.06616849E+00  6.34435019E+00
  32   32   15     O    8   --   5.49871403E+01  8.34365333E+00 -2.09337366E+00  6.34202425E+00
  33   33   17     O    8   --   5.42384852E+01  8.38587217E+00 -1.89273198E+00  6.36601860E+00
  34   34   18     O    8   --   5.50774793E+01  8.37873202E+00 -1.85870313E+00  6.36738798E+00
  35   35   18     O    8   --   5.50774793E+01  8.37873202E+00 -1.85870313E+00  6.36738798E+00
  36   36   17     O    8   --   5.42384852E+01  8.38587217E+00 -1.89273198E+00  6.36601860E+00
  37   37   19     Zn   30  --   1.07412134E+02  2.88196935E+01  2.39577264E+00  1.15948421E+01
  38   38   20     Zn   30  --   1.02454021E+02  2.96290083E+01  2.33206859E+00  1.16184400E+01
  39   39   19     Zn   30  --   1.07412134E+02  2.88196935E+01  2.39577264E+00  1.15948421E+01
  40   40   20     Zn   30  --   1.02454021E+02  2.96290083E+01  2.33206859E+00  1.16184400E+01
  41   41   21     Zn   30  --   1.10600813E+02  3.18408997E+01  2.17894230E+00  1.16124960E+01
  42   42   22     Zn   30  --   1.07207475E+02  2.89530221E+01  2.29097091E+00  1.16099037E+01
  43   43   21     Zn   30  --   1.10600813E+02  3.18408997E+01  2.17894230E+00  1.16124960E+01
  44   44   22     Zn   30  --   1.07207475E+02  2.89530221E+01  2.29097091E+00  1.16099037E+01
  45   45   23     Zn   30  --   1.04600280E+02  2.94723848E+01  2.21887922E+00  1.15992683E+01
  46   46   23     Zn   30  --   1.04600280E+02  2.94723848E+01  2.21887922E+00  1.15992683E+01
  47   47   24     Zn   30  --   1.02669984E+02  2.86030840E+01  2.41202633E+00  1.16118562E+01
  48   48   24     Zn   30  --   1.02669984E+02  2.86030840E+01  2.41202633E+00  1.16118562E+01
  49   49   25     As   33  --   1.21499058E+02  3.12423726E+01  4.59039116E+00  1.43384633E+01
  50   50   26     As   33  --   1.22652917E+02  3.44948824E+01  4.54839549E+00  1.43341841E+01
  51   51   27     As   33  --   1.26128815E+02  3.10842800E+01  4.60268596E+00  1.43447464E+01
  52   52   28     As   33  --   1.22233932E+02  3.15712210E+01  4.65597314E+00  1.43250148E+01
  53   53   28     As   33  --   1.22233932E+02  3.15712210E+01  4.65597314E+00  1.43250148E+01
  54   54   27     As   33  --   1.26128815E+02  3.10842800E+01  4.60268596E+00  1.43447464E+01
  55   55   26     As   33  --   1.22652917E+02  3.44948824E+01  4.54839549E+00  1.43341841E+01
  56   56   25     As   33  --   1.21499058E+02  3.12423726E+01  4.59039116E+00  1.43384633E+01
  57   57   29     Ag   47  --   1.35859307E+02  4.70503744E+01  1.29776555E+00  1.87237301E+01
  58   58   30     Ag   47  --   1.35202553E+02  4.51062631E+01  1.18751961E+00  1.87391717E+01
  59   59   30     Ag   47  --   1.35202553E+02  4.51062631E+01  1.18751961E+00  1.87391717E+01
  60   60   29     Ag   47  --   1.35859307E+02  4.70503744E+01  1.29776555E+00  1.87237301E+01
  61   61   31     Ag   47  --   1.51921748E+02  4.51257721E+01  1.16133245E+00  1.87192521E+01
  62   62   32     Ag   47  --   1.48724537E+02  4.50998875E+01  1.26525835E+00  1.87207630E+01
  63   63   32     Ag   47  --   1.48724537E+02  4.50998875E+01  1.26525835E+00  1.87207630E+01
  64   64   31     Ag   47  --   1.51921748E+02  4.51257721E+01  1.16133245E+00  1.87192521E+01
------------------------------------------------------------------------------------------------
  Sum                            5.44484029E+03  1.27551377E+03 -2.64685163E-10  6.32000000E+02
```

critic2 took 27.3 s, reading the grids included, with 16 threads (AMD EPYC).

| Element | Valence | Mean N | Hirshfeld charge (e) | Bader charge (e) |
| --- | --- | --- | --- | --- |
| Zn | 12 | 11.608 | +0.392 | +1.345 |
| Ag | 19 | 18.726 | +0.274 | +0.687 |
| As | 15 | 14.336 | +0.664 | +2.792 |
| O | 6 | 6.339 | -0.339 | -1.221 |

The nominal charges are oxidation states that were assumed with the composition, and not calculated, so they need not be this structure's. Against them the mean Bader charges are Zn +1.34 for +2 (67%), Ag +0.69 for +1 (69%), As +2.79 for +5 (56%) and O -1.22 for -2 (61%).

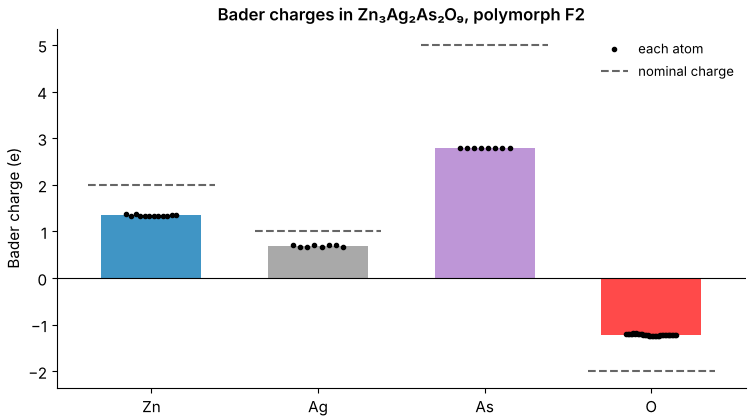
The Bader charge of each atom (dots) and each element's mean (bars), with the assumed nominal charges (dashed).

Neighbours are pairs with no third atom in the sphere that they span, and within 1.2 times either atom's nearest distance, with each distance scaled by the two covalent radii. A contact with under a fifth of the density of the densest one between the same elements is left out, as is one whose line dips twice. Along each pair's straight line the density of all electrons was interpolated, and its least value found. That lies close to the bond critical point of an unbent bond. It is low where closed shells touch, and higher where electrons are shared. Its place divides the distance into two radii.

| Pair | Distance (Å) | In the cell | Least density (e/Å³) | First radius (Å) | Second radius (Å) |
| --- | --- | --- | --- | --- | --- |
| As3–O4 | 1.668 | 2 | 1.441 | 0.80 | 0.87 |
| As2–O10 | 1.686 | 2 | 1.378 | 0.81 | 0.88 |
| As2–O16 | 1.687 | 2 | 1.389 | 0.81 | 0.88 |
| As1–O15 | 1.688 | 2 | 1.386 | 0.81 | 0.88 |
| As1–O6 | 1.689 | 2 | 1.380 | 0.81 | 0.88 |
| As1–O9 | 1.691 | 2 | 1.363 | 0.81 | 0.88 |
| As4–O8 | 1.692 | 2 | 1.373 | 0.81 | 0.88 |
| As4–O3 | 1.693 | 2 | 1.368 | 0.81 | 0.88 |
| As3–O14 | 1.694 | 2 | 1.363 | 0.81 | 0.88 |
| As4–O12 | 1.696 | 2 | 1.347 | 0.81 | 0.88 |
| As1–O1 | 1.705 | 2 | 1.332 | 0.82 | 0.89 |
| As2–O5 | 1.706 | 2 | 1.327 | 0.82 | 0.89 |
| As2–O2 | 1.713 | 2 | 1.308 | 0.82 | 0.89 |
| As3–O7 | 1.713 | 2 | 1.310 | 0.82 | 0.89 |
| As3–O11 | 1.719 | 2 | 1.279 | 0.81 | 0.91 |
| As4–O13 | 1.721 | 2 | 1.284 | 0.83 | 0.89 |
| Zn3–O18 | 1.902 | 2 | 0.703 | 0.93 | 0.97 |
| Zn4–O18 | 1.909 | 2 | 0.691 | 0.94 | 0.97 |
| Zn2–O17 | 1.928 | 2 | 0.662 | 0.94 | 0.98 |
| Zn5–O17 | 1.931 | 2 | 0.664 | 0.95 | 0.98 |
| Zn6–O18 | 1.941 | 2 | 0.647 | 0.95 | 0.99 |
| Zn1–O17 | 1.948 | 2 | 0.626 | 0.95 | 0.99 |
| Zn5–O11 | 1.962 | 2 | 0.602 | 0.96 | 1.00 |
| Zn3–O2 | 1.966 | 2 | 0.592 | 0.96 | 1.00 |
| Zn2–O3 | 1.978 | 2 | 0.575 | 0.97 | 1.01 |
| Zn1–O14 | 1.981 | 2 | 0.562 | 0.97 | 1.01 |
| Zn2–O6 | 1.982 | 2 | 0.572 | 0.97 | 1.01 |
| Zn4–O8 | 1.984 | 2 | 0.572 | 0.97 | 1.01 |
| Zn3–O11 | 1.993 | 2 | 0.541 | 0.98 | 1.02 |
| Zn3–O7 | 1.994 | 2 | 0.558 | 0.98 | 1.02 |
| Zn1–O5 | 1.996 | 2 | 0.557 | 0.96 | 1.04 |
| Zn4–O1 | 2.012 | 2 | 0.536 | 0.99 | 1.03 |
| Zn5–O13 | 2.016 | 2 | 0.530 | 0.99 | 1.03 |
| Zn4–O12 | 2.021 | 2 | 0.507 | 0.99 | 1.03 |
| Zn6–O9 | 2.023 | 2 | 0.513 | 0.99 | 1.03 |
| Zn6–O10 | 2.049 | 2 | 0.476 | 1.00 | 1.04 |
| Zn5–O12 | 2.050 | 2 | 0.484 | 1.00 | 1.05 |
| Zn6–O16 | 2.075 | 2 | 0.455 | 1.02 | 1.06 |
| Zn2–O9 | 2.084 | 2 | 0.436 | 1.02 | 1.06 |
| Zn6–O15 | 2.154 | 2 | 0.375 | 1.06 | 1.10 |
| Zn1–O10 | 2.194 | 2 | 0.339 | 1.08 | 1.12 |
| Zn1–O7 | 2.308 | 2 | 0.264 | 1.13 | 1.18 |
| Ag3–O15 | 2.255 | 2 | 0.398 | 1.17 | 1.08 |
| Ag2–O17 | 2.284 | 2 | 0.389 | 1.19 | 1.10 |
| Ag3–O5 | 2.315 | 2 | 0.353 | 1.20 | 1.11 |
| Ag1–O4 | 2.326 | 2 | 0.334 | 1.21 | 1.12 |
| Ag4–O13 | 2.328 | 2 | 0.338 | 1.21 | 1.12 |
| Ag2–O1 | 2.354 | 2 | 0.316 | 1.22 | 1.13 |
| Ag1–O18 | 2.370 | 2 | 0.324 | 1.23 | 1.14 |
| Ag4–O4 | 2.383 | 2 | 0.299 | 1.24 | 1.14 |
| Ag1–Ag3 | 2.731 | 2 | 0.251 | 1.37 | 1.37 |
| Ag2–Ag4 | 2.763 | 2 | 0.228 | 1.38 | 1.38 |
| Ag2–Ag3 | 3.000 | 2 | 0.142 | 1.50 | 1.50 |
| Ag1–Ag4 | 3.307 | 2 | 0.081 | 1.65 | 1.65 |
| Zn2–Ag2 | 2.986 | 2 | 0.137 | 1.43 | 1.55 |
| Zn3–Ag1 | 3.023 | 2 | 0.123 | 1.45 | 1.57 |

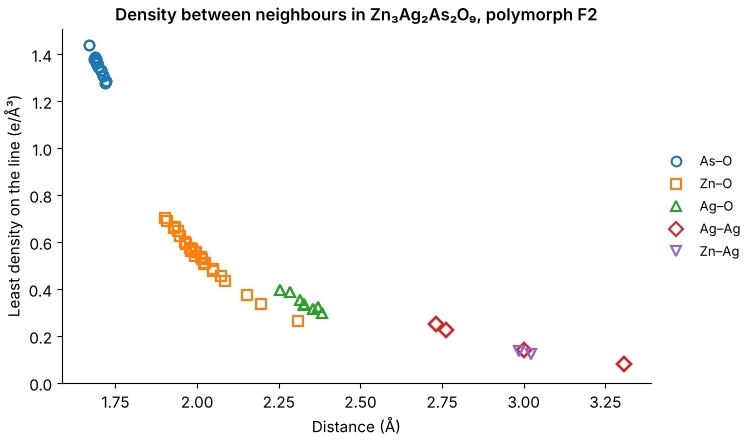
The least electron density on the straight line between each pair of neighbours, against their distance.

This is the density in e/Å³ along the densest contact of each pair of elements, against the share of the way from the first atom to the second.

| Share | As–O, 1.67 Å | Zn–O, 1.90 Å | Ag–O, 2.25 Å | Ag–Ag, 2.73 Å | Zn–Ag, 2.99 Å |
| --- | --- | --- | --- | --- | --- |
| 0.15 | 74.8 | 46.2 | 22.2 | 15.9 | 12.4 |
| 0.20 | 35.8 | 22.7 | 14.2 | 8.6 | 3.39 |
| 0.25 | 14.8 | 9.74 | 7.98 | 3.82 | 1.1 |
| 0.30 | 6.14 | 4.18 | 3.93 | 1.69 | 0.461 |
| 0.35 | 2.94 | 1.95 | 1.9 | 0.814 | 0.251 |
| 0.40 | 1.82 | 1.07 | 0.969 | 0.445 | 0.169 |
| 0.45 | 1.48 | 0.759 | 0.559 | 0.295 | 0.141 |
| 0.50 | 1.46 | 0.708 | 0.411 | 0.251 | 0.141 |
| 0.55 | 1.62 | 0.817 | 0.415 | 0.285 | 0.173 |
| 0.60 | 1.94 | 1.08 | 0.54 | 0.425 | 0.261 |
| 0.65 | 2.41 | 1.54 | 0.823 | 0.784 | 0.483 |
| 0.70 | 3.09 | 2.27 | 1.35 | 1.66 | 1.05 |
| 0.75 | 4.02 | 3.35 | 2.27 | 3.81 | 2.57 |
| 0.80 | 5.14 | 4.81 | 3.75 | 8.67 | 6.52 |
| 0.85 | 7.03 | 6.67 | 5.82 | 16.1 | 14.2 |

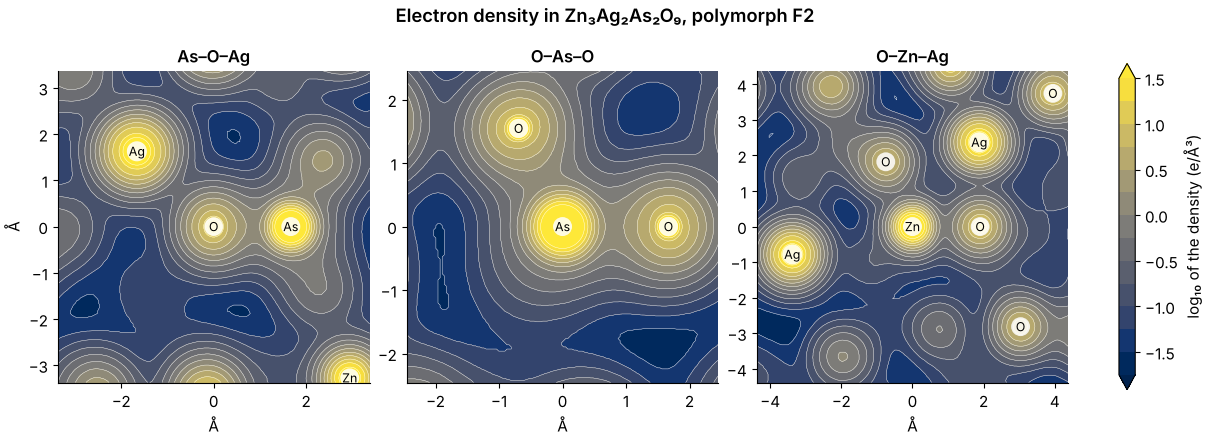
The density of all electrons in planes through As–O–Ag, O–As–O and O–Zn–Ag, with contours a quarter of a decade apart. Atoms within 0.35 Å of a plane are labelled.

The electron localisation function, ELF, is near 1 where electrons pair, 0.5 in a uniform gas, and near 0 between closed shells. It was found from the smooth valence orbitals on a grid of 48×60×64 points, so it is only qualitative near a nucleus, and means nothing inside the cores. These are its values along the same lines.

| Share | As–O | Zn–O | Ag–O | Ag–Ag | Zn–Ag |
| --- | --- | --- | --- | --- | --- |
| 0.25 | 0.46 | 0.03 | 0.62 | 0.56 | 0.17 |
| 0.30 | 0.56 | 0.07 | 0.56 | 0.46 | 0.16 |
| 0.35 | 0.65 | 0.13 | 0.43 | 0.34 | 0.12 |
| 0.40 | 0.71 | 0.17 | 0.26 | 0.24 | 0.11 |
| 0.45 | 0.74 | 0.19 | 0.13 | 0.16 | 0.11 |
| 0.50 | 0.75 | 0.26 | 0.09 | 0.11 | 0.09 |
| 0.55 | 0.76 | 0.46 | 0.16 | 0.13 | 0.10 |
| 0.60 | 0.78 | 0.69 | 0.41 | 0.20 | 0.15 |
| 0.65 | 0.77 | 0.81 | 0.70 | 0.31 | 0.23 |
| 0.70 | 0.74 | 0.83 | 0.84 | 0.44 | 0.37 |
| 0.75 | 0.66 | 0.80 | 0.86 | 0.56 | 0.52 |

| Pair | Mean ELF where the density is least |
| --- | --- |
| As–O | 0.74 |
| Zn–O | 0.18 |
| Ag–O | 0.09 |
| Ag–Ag | 0.08 |
| Zn–Ag | 0.09 |

Its maxima above 0.6 that lie over 0.45 Å from every nucleus mark bonding pairs, lone pairs, or the closed outer shell of an anion or a cation. One this close to a heavy atom can lie inside its core. In a void with almost no density the function is unreliable. Those over 0.5 Å beyond the nearest atom's covalent radius aren't listed. This is the highest beside each site.

| Nearest site | ELF | Fractional position | Distance (Å) | Next nearest | Its distance (Å) |
| --- | --- | --- | --- | --- | --- |
| O5 | 0.89 | 0.583 0.350 0.891 | 0.61 | As2 | 1.96 |
| O6 | 0.88 | 0.021 0.650 0.406 | 0.63 | As1 | 1.99 |
| O8 | 0.88 | 0.917 0.850 0.609 | 0.61 | As4 | 2.05 |
| O4 | 0.88 | 0.333 0.017 0.219 | 0.58 | As3 | 1.91 |
| O3 | 0.88 | 0.812 0.167 0.609 | 0.57 | As4 | 1.92 |
| O2 | 0.88 | 0.292 0.367 0.078 | 0.61 | As2 | 2.03 |
| O1 | 0.88 | 0.667 0.700 0.609 | 0.59 | As1 | 1.98 |
| O7 | 0.88 | 0.042 0.867 0.047 | 0.63 | As3 | 2.02 |
| O14 | 0.88 | 0.958 0.167 0.062 | 0.60 | As3 | 1.91 |
| O10 | 0.88 | 0.917 0.383 0.156 | 0.62 | As2 | 1.96 |
| O16 | 0.88 | 0.000 0.433 0.859 | 0.57 | As2 | 1.93 |
| O11 | 0.87 | 0.125 0.117 0.844 | 0.58 | Zn3 | 1.88 |
| O12 | 0.87 | 0.604 0.867 0.375 | 0.63 | Zn4 | 1.84 |
| O13 | 0.87 | 0.000 0.000 0.344 | 0.60 | As4 | 1.88 |
| O9 | 0.87 | 0.875 0.367 0.359 | 0.64 | Zn2 | 1.95 |
| O15 | 0.87 | 0.062 0.383 0.641 | 0.60 | As1 | 1.97 |
| O18 | 0.86 | 0.396 0.317 0.750 | 0.58 | Zn6 | 1.85 |
| O17 | 0.86 | 0.083 0.783 0.750 | 0.60 | Ag2 | 1.86 |
| Ag4 | 0.63 | 0.083 0.150 0.250 | 0.51 | O13 | 1.83 |
| Ag3 | 0.63 | 0.854 0.383 0.703 | 0.52 | O15 | 1.78 |
| Ag1 | 0.63 | 0.083 0.883 0.281 | 0.51 | O13 | 2.04 |
| Ag2 | 0.63 | 0.354 0.350 0.281 | 0.51 | O1 | 1.86 |

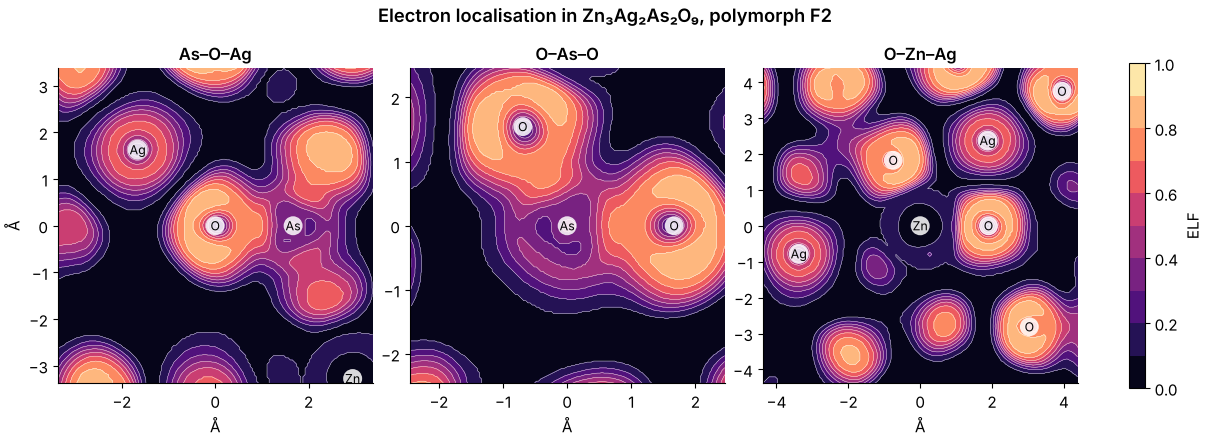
The electron localisation function of the valence electrons in planes through As–O–Ag, O–As–O and O–Zn–Ag. Atoms within 0.35 Å of a plane are labelled, and values inside their cores mean nothing. Any specks or ragged edges where the density is low are numerical noise.

VASP averages an electron's electrostatic energy in the smooth density over a small sphere round each nucleus. Between atoms of one element, a lower energy tends to bind the core electrons more tightly. It isn't a core level, which also feels exchange and correlation, and the true shape of the atom's own shells inside its sphere. So calculated core levels can split by more or less. These are VASP's values in eV, with the atoms in order of atomic number.

```
 average (electrostatic) potential at core
       1-120.7211       2-120.8493       3-120.7211       4-120.8493       5-120.4275
       6-120.0651       7-120.4275       8-120.0651       9-120.7417      10-120.5410
      11-120.5410      12-120.7417      13-120.5573      14-120.3858      15-120.3858
      16-120.5573      17-120.6556      18-120.5750      19-120.7895      20-120.6674
      21-120.6674      22-120.7895      23-120.5750      24-120.6556      25-120.6651
      26-120.4860      27-120.4860      28-120.6651      29-120.5135      30-120.5089
      31-120.5089      32-120.5135      33-119.5916      34-119.5051      35-119.5051
      36-119.5916      37 -68.8468      38 -68.8105      39 -68.8468      40 -68.8105
      41 -68.8541      42 -68.7694      43 -68.8541      44 -68.7694      45 -68.9652
      46 -68.9652      47 -68.7067      48 -68.7067      49 -39.5387      50 -39.6181
      51 -39.4045      52 -39.5426      53 -39.5426      54 -39.4045      55 -39.6181
      56 -39.5387      57 -93.7466      58 -93.9245      59 -93.9245      60 -93.7466
      61 -94.0289      62 -93.6338      63 -93.6338      64 -94.0289
```

| Site | Energy at the core (eV) | Below the element's mean (eV) | Madelung potential of the Bader charges (V) | Of the nominal charges (V) |
| --- | --- | --- | --- | --- |
| Zn1 | -68.847 | +0.02 | -16.36 | -25.31 |
| Zn2 | -68.811 | -0.01 | -16.07 | -25.12 |
| Zn3 | -68.854 | +0.03 | -15.70 | -24.53 |
| Zn4 | -68.769 | -0.06 | -15.96 | -24.79 |
| Zn5 | -68.965 | +0.14 | -15.55 | -24.14 |
| Zn6 | -68.707 | -0.12 | -16.31 | -25.31 |
| Ag1 | -93.747 | -0.09 | -9.34 | -14.79 |
| Ag2 | -93.924 | +0.09 | -8.26 | -13.41 |
| Ag3 | -94.029 | +0.20 | -8.07 | -12.59 |
| Ag4 | -93.634 | -0.20 | -8.80 | -13.36 |
| As1 | -39.539 | +0.01 | -30.32 | -52.40 |
| As2 | -39.618 | +0.09 | -30.19 | -52.43 |
| As3 | -39.404 | -0.12 | -30.61 | -52.87 |
| As4 | -39.543 | +0.02 | -30.77 | -53.03 |
| O1 | -120.721 | +0.26 | +16.32 | +27.68 |
| O2 | -120.849 | +0.39 | +16.55 | +28.05 |
| O3 | -120.427 | -0.03 | +15.69 | +26.75 |
| O4 | -120.065 | -0.39 | +14.75 | +25.79 |
| O5 | -120.742 | +0.28 | +15.97 | +26.92 |
| O6 | -120.541 | +0.08 | +15.96 | +26.74 |
| O7 | -120.557 | +0.10 | +16.13 | +26.78 |
| O8 | -120.386 | -0.07 | +15.70 | +26.32 |
| O9 | -120.656 | +0.20 | +17.33 | +28.65 |
| O10 | -120.575 | +0.12 | +16.95 | +28.14 |
| O11 | -120.790 | +0.33 | +17.39 | +28.92 |
| O12 | -120.667 | +0.21 | +17.32 | +28.93 |
| O13 | -120.665 | +0.21 | +15.84 | +26.41 |
| O14 | -120.486 | +0.03 | +16.15 | +27.08 |
| O15 | -120.513 | +0.06 | +15.94 | +26.66 |
| O16 | -120.509 | +0.05 | +15.99 | +26.68 |
| O17 | -119.592 | -0.87 | +13.49 | +20.50 |
| O18 | -119.505 | -0.95 | +13.64 | +20.65 |

The Madelung potentials are Ewald sums over point charges at the other nuclei. A higher one binds electrons more tightly, but it leaves out the atom's own charge and the shapes of its neighbours, so it need not follow small shifts. Their energy, E = ½ Σ qV, is -13.19 eV per atom with the Bader charges and -36.90 with the nominal ones.

## Thermal expansion and heat capacity of polymorph F2

The phonons here are calculated in the learned interatomic potential that was used for the structure search.

A harmonic crystal doesn't expand. A real one does because its frequencies change with strain, so that straining it can lower the phonons' free energy at the cost of some elastic energy. Two routes are taken. The first expands to first order about the static structure, which gives every direction. The second finds the least of the free energy over several volumes, which also gives the bulk modulus against temperature, but it keeps the static shape of the cell at each volume. Neither includes the change of frequency that the phonons' own amplitudes bring.

Polymorph F2's values are those of ordering F2-1 (P2_1, 64 atoms) alone. It stands for 100% of the weight at 300 K, which is its own and that of any other orderings that weren't calculated and are assigned to it. It is periodic, so disorder among the sites isn't included.

### Polymorph F2

The ordering (P2_1, 64 atoms) was taken from DFT and relaxed again in the learned potential, since phonons need a structure at rest in the forces that are used. Its volume went from 12.607 to 12.838 Å³ per atom, a change of 1.8%, and the furthest that an atom moved within the cell was 0.415 Å. The conventional cell is then a = 9.975, b = 8.200 and c = 10.045 Å, with α = 90.0°, β = 90.3° and γ = 90.0°.

The force constants come from moving each of the 64 atoms of the primitive cell by ±0.02 Å along three axes, in a supercell of 3392 atoms whose shortest repeat is 35.7 Å. On a mesh of 8×6×6 wave vectors, which avoids Γ, the frequencies reach 27.65 THz and average 10.43 THz. The lowest is 0.15 THz, so none is imaginary.

The mesh's modes are spread as follows, per atom of the crystal. Each mode is divided among the elements by their shares of its kinetic energy.

| Frequency (THz) | All | O | Zn | As | Ag |
| --- | --- | --- | --- | --- | --- |
| 0.00 to 0.92 | 0.0418 | 0.0036 | 0.0042 | 0.0030 | 0.0310 |
| 0.92 to 1.84 | 0.2092 | 0.0236 | 0.0322 | 0.0169 | 0.1365 |
| 1.84 to 2.77 | 0.2391 | 0.0420 | 0.0672 | 0.0287 | 0.1014 |
| 2.77 to 3.69 | 0.2475 | 0.0638 | 0.0900 | 0.0376 | 0.0561 |
| 3.69 to 4.61 | 0.2256 | 0.0812 | 0.0861 | 0.0331 | 0.0252 |
| 4.61 to 5.53 | 0.1982 | 0.0854 | 0.0690 | 0.0311 | 0.0128 |
| 5.53 to 6.45 | 0.1386 | 0.0660 | 0.0441 | 0.0226 | 0.0058 |
| 6.45 to 7.38 | 0.1413 | 0.0623 | 0.0556 | 0.0208 | 0.0026 |
| 7.38 to 8.30 | 0.1232 | 0.0638 | 0.0396 | 0.0185 | 0.0012 |
| 8.30 to 9.22 | 0.0547 | 0.0360 | 0.0109 | 0.0076 | 0.0003 |
| 9.22 to 10.14 | 0.1012 | 0.0746 | 0.0101 | 0.0162 | 0.0004 |
| 10.14 to 11.06 | 0.1251 | 0.0908 | 0.0124 | 0.0213 | 0.0006 |
| 11.06 to 11.98 | 0.0723 | 0.0566 | 0.0053 | 0.0100 | 0.0004 |
| 11.98 to 12.91 | 0.0870 | 0.0733 | 0.0039 | 0.0097 | 0.0001 |
| 12.91 to 13.83 | 0.1159 | 0.0994 | 0.0066 | 0.0098 | 0.0001 |
| 13.83 to 14.75 | 0.1169 | 0.1013 | 0.0066 | 0.0087 | 0.0001 |
| 14.75 to 15.67 | 0.0866 | 0.0759 | 0.0057 | 0.0048 | 0.0001 |
| 15.67 to 16.59 | 0.0808 | 0.0718 | 0.0056 | 0.0033 | 0.0001 |
| 16.59 to 17.52 | 0.0326 | 0.0295 | 0.0015 | 0.0015 | 0.0000 |
| 17.52 to 18.44 | 0.0312 | 0.0285 | 0.0026 | 0.0002 | 0.0000 |
| 18.44 to 19.36 | 0.0312 | 0.0286 | 0.0026 | 0.0001 | 0.0000 |
| 23.05 to 23.97 | 0.0634 | 0.0532 | 0.0001 | 0.0101 | 0.0000 |
| 23.97 to 24.89 | 0.1208 | 0.1012 | 0.0002 | 0.0194 | 0.0000 |
| 24.89 to 25.81 | 0.1214 | 0.1080 | 0.0003 | 0.0131 | 0.0000 |
| 25.81 to 26.73 | 0.1323 | 0.1154 | 0.0002 | 0.0166 | 0.0000 |
| 26.73 to 27.66 | 0.0622 | 0.0518 | 0.0001 | 0.0102 | 0.0000 |

#### Heat capacity and entropy

With x = hν/kT, a mode adds k·x²eˣ/(eˣ − 1)² to the heat capacity, k[x/(eˣ − 1) − ln(1 − e⁻ˣ)] to the entropy, and hν/2 + kT ln(1 − e⁻ˣ) to the free energy. These are averaged over the mesh, and given per atom. The mean square frequency is 173.96 THz², which corresponds to a Debye temperature of (h/k)·√(5⟨ν²⟩/3) = 817 K.

| T (K) | Free energy (meV) | Energy (meV) | Entropy (k) | Cv (k) | Cv (J/(g K)) |
| --- | --- | --- | --- | --- | --- |
| 0 | 64.71 | 64.71 | 0.0000 | 0.0000 | 0.0000 |
| 30 | 64.59 | 65.00 | 0.1601 | 0.3171 | 0.0598 |
| 40 | 64.40 | 65.34 | 0.2739 | 0.4805 | 0.0906 |
| 50 | 64.11 | 65.83 | 0.3978 | 0.6338 | 0.1195 |
| 75 | 62.91 | 67.56 | 0.7191 | 0.9601 | 0.1810 |
| 100 | 61.02 | 69.92 | 1.0323 | 1.2210 | 0.2302 |
| 125 | 58.47 | 72.79 | 1.3287 | 1.4370 | 0.2709 |
| 150 | 55.31 | 76.08 | 1.6073 | 1.6199 | 0.3054 |
| 200 | 47.27 | 83.72 | 2.1154 | 1.9124 | 0.3605 |
| 250 | 37.16 | 92.46 | 2.5670 | 2.1336 | 0.4022 |
| 300 | 25.21 | 102.03 | 2.9716 | 2.3026 | 0.4341 |
| 350 | 11.61 | 112.25 | 3.3367 | 2.4322 | 0.4585 |
| 400 | −3.49 | 122.95 | 3.6683 | 2.5321 | 0.4773 |
| 450 | −19.96 | 134.03 | 3.9712 | 2.6097 | 0.4919 |
| 500 | −37.68 | 145.42 | 4.2495 | 2.6707 | 0.5034 |
| 600 | −76.49 | 168.83 | 4.7447 | 2.7582 | 0.5199 |
| 700 | −119.27 | 192.87 | 5.1745 | 2.8160 | 0.5308 |
| 800 | −165.52 | 217.32 | 5.5533 | 2.8557 | 0.5383 |
| 900 | −214.86 | 242.05 | 5.8914 | 2.8841 | 0.5437 |
| 1000 | −266.96 | 267.00 | 6.1964 | 2.9050 | 0.5476 |

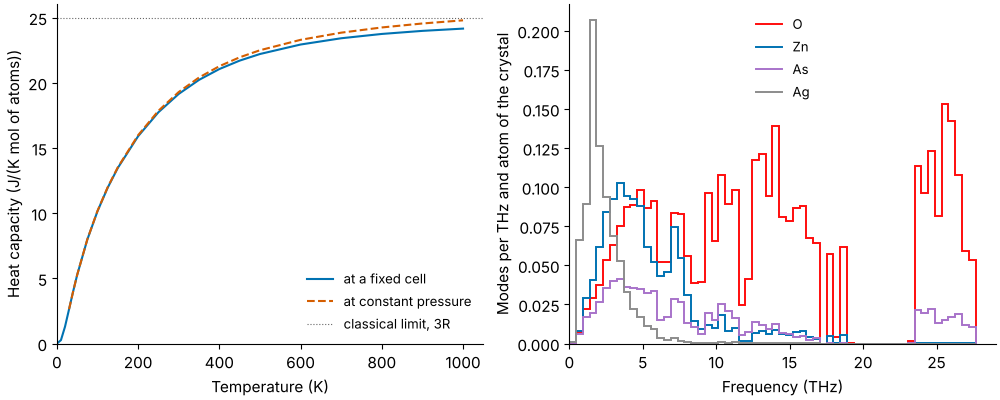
The lattice's heat capacity in F2 (left), and the density of the phonons from which it comes, divided among the elements by their shares of each mode's kinetic energy (right).

#### Stiffness

The cell was strained by ±0.6% in each of the six Voigt directions, with shears as engineering strains, and its atoms were relaxed each time. x, y and z are the Cartesian axes in which the conventional cell's unit vectors are a = (1.000, 0.000, −0.001), b = (0.000, 1.000, 0.000), c = (−0.005, 0.000, 1.000). Stresses are in GPa, and positive in tension.

| Strain | xx | yy | zz | yz | xz | xy | Energy (meV/atom) | Largest shift (Å) |
| --- | --- | --- | --- | --- | --- | --- | --- | --- |
| +xx | 0.524 | 0.295 | 0.308 | 0.000 | 0.001 | 0.000 | 0.127 | 0.032 |
| −xx | −0.525 | −0.304 | −0.327 | 0.000 | −0.003 | 0.000 | 0.127 | 0.034 |
| +yy | 0.300 | 0.500 | 0.415 | 0.000 | −0.022 | 0.000 | 0.121 | 0.030 |
| −yy | −0.299 | −0.499 | −0.433 | 0.000 | 0.022 | 0.000 | 0.121 | 0.032 |
| +zz | 0.307 | 0.416 | 0.791 | 0.000 | −0.029 | 0.000 | 0.192 | 0.060 |
| −zz | −0.328 | −0.432 | −0.833 | 0.000 | 0.029 | 0.000 | 0.199 | 0.053 |
| +yz | −0.001 | −0.003 | −0.001 | 0.137 | −0.001 | −0.023 | 0.034 | 0.014 |
| −yz | −0.001 | −0.003 | −0.001 | −0.137 | −0.001 | 0.023 | 0.034 | 0.014 |
| +xz | 0.002 | −0.023 | −0.028 | 0.000 | 0.173 | 0.000 | 0.042 | 0.014 |
| −xz | −0.003 | 0.020 | 0.029 | 0.000 | −0.174 | 0.000 | 0.043 | 0.014 |
| +xy | 0.000 | 0.001 | 0.000 | −0.023 | −0.001 | 0.179 | 0.044 | 0.017 |
| −xy | 0.000 | 0.001 | 0.000 | 0.023 | −0.001 | −0.179 | 0.044 | 0.017 |

Each column of the stiffness is the difference between two such stresses over 0.012. So C₁₁ = (0.524 − (−0.525))/0.012 = 87.4 GPa. Making the matrix symmetric and giving it the relaxed structure's symmetry changes no entry by more than 0.1 GPa.

| C (GPa) | xx | yy | zz | yz | xz | xy |
| --- | --- | --- | --- | --- | --- | --- |
| xx | 87.4 | 49.9 | 53.0 | 0.0 | 0.4 | 0.0 |
| yy | 49.9 | 83.2 | 70.7 | 0.0 | −3.6 | 0.0 |
| zz | 53.0 | 70.7 | 135.4 | 0.0 | −4.8 | 0.0 |
| yz | 0.0 | 0.0 | 0.0 | 22.8 | 0.0 | −3.9 |
| xz | 0.4 | −3.6 | −4.8 | 0.0 | 28.9 | 0.0 |
| xy | 0.0 | 0.0 | 0.0 | −3.9 | 0.0 | 29.9 |

Its least eigenvalue is 21.1 GPa, so it resists every strain. Its inverse is the compliance S, and one over the sum of S's upper left nine entries is the static bulk modulus under even pressure, 67.1 GPa.

#### Grüneisen parameters

The force constants were calculated again in each of the twelve strained cells. A mode with eigenvector e and angular frequency ω then has γᵢ = −⟨e|∂D/∂εᵢ|e⟩/(2ω²) = −∂ln ω/∂εᵢ, where D is the dynamical matrix, and its volume parameter is the mean of γ along x, y and z. The optical modes at Γ are these. Each tensor is given the relaxed structure's symmetry, since a supercell can have less. Modes within 0.005 THz share their mean. No separate long-range electric term is added to the phonons, so the splitting of longitudinal from transverse optical modes is missing at Γ and rough near it.

| Mode | THz | Mostly | γ xx | γ yy | γ zz | γ volume |
| --- | --- | --- | --- | --- | --- | --- |
| 4 | 0.71 | Ag 92% | −5.60 | −1.97 | 2.61 | −1.65 |
| 5 | 0.80 | Ag 89% | −6.75 | −0.03 | 5.65 | −0.38 |
| 6 | 1.24 | Ag 57% | −0.83 | −0.50 | 3.74 | 0.80 |
| 7 | 1.31 | Ag 81% | 2.94 | 3.80 | 2.70 | 3.15 |
| 8 | 1.36 | Ag 87% | 2.36 | 2.73 | 1.40 | 2.16 |
| 9 | 1.47 | Ag 76% | 0.22 | 0.14 | 2.61 | 0.99 |
| 10 | 1.48 | Ag 70% | 1.94 | 1.92 | 3.40 | 2.42 |
| 11 | 1.52 | Ag 58% | 0.76 | 2.41 | 3.58 | 2.25 |
| 12 | 1.57 | Ag 83% | 1.18 | 1.14 | 5.01 | 2.44 |
| 13 | 1.70 | Ag 83% | 1.19 | 0.79 | 2.95 | 1.64 |
| 14 | 1.74 | Ag 44% | 0.09 | 0.85 | −0.18 | 0.25 |
| 15 | 1.77 | Ag 75% | 2.36 | 4.51 | 2.54 | 3.14 |
| 16 | 1.84 | Ag 59% | 0.98 | 1.24 | 2.58 | 1.60 |
| 17 | 1.89 | Ag 77% | 3.01 | 2.70 | 1.96 | 2.56 |
| 18 | 1.90 | Ag 76% | 1.36 | 1.44 | 0.80 | 1.20 |
| 19 | 1.99 | Ag 43% | 0.06 | 0.07 | 0.29 | 0.14 |
| 20 | 2.06 | Ag 29% | 1.35 | 0.81 | 1.68 | 1.28 |
| 21 | 2.12 | Ag 65% | −0.31 | 1.06 | −0.97 | −0.07 |
| 22 | 2.21 | Ag 54% | 0.13 | 1.02 | 1.68 | 0.94 |
| 23 | 2.27 | Ag 44% | −0.41 | −0.03 | 0.76 | 0.11 |
| 24 | 2.37 | Ag 54% | 0.73 | 0.84 | 1.01 | 0.86 |
| 25 | 2.38 | Zn 40% | 1.37 | 2.62 | 1.15 | 1.72 |
| 26 | 2.43 | Ag 38% | 1.61 | 2.60 | 1.54 | 1.92 |
| 27 | 2.44 | Ag 44% | 0.36 | 1.03 | 0.68 | 0.69 |
| 28 | 2.51 | Zn 44% | 0.61 | 1.19 | 1.02 | 0.94 |
| 29 | 2.63 | Ag 46% | 0.87 | 1.07 | −0.03 | 0.64 |
| 30 | 2.66 | Zn 36% | −0.31 | 0.08 | −0.35 | −0.19 |
| 31 | 2.67 | Zn 31% | 1.53 | 1.31 | 1.84 | 1.56 |
| 32 | 2.81 | O 34% | 1.88 | 2.51 | 0.57 | 1.65 |
| 33 | 2.87 | Zn 40% | −0.31 | 0.31 | 0.27 | 0.09 |
| 34 | 2.87 | Zn 42% | −0.31 | 0.31 | 0.27 | 0.09 |
| 35 | 3.03 | Zn 38% | 0.17 | 0.62 | 0.69 | 0.49 |
| 36 | 3.04 | Zn 48% | −0.11 | 0.71 | 0.34 | 0.32 |
| 37 | 3.05 | Zn 45% | 0.14 | 0.58 | 0.16 | 0.29 |
| 38 | 3.08 | Ag 32% | 1.17 | 1.54 | 0.54 | 1.08 |
| 39 | 3.13 | Ag 49% | 1.75 | 2.96 | 1.23 | 1.98 |
| 40 | 3.14 | Zn 47% | 1.09 | 1.40 | 0.98 | 1.16 |
| 41 | 3.26 | Ag 33% | −0.02 | 1.24 | 0.57 | 0.60 |
| 42 | 3.33 | Zn 37% | 0.02 | 1.56 | 0.60 | 0.73 |
| 43 | 3.34 | Zn 34% | 0.02 | 1.56 | 0.60 | 0.73 |
| 44 | 3.34 | Zn 62% | 0.21 | 0.31 | 0.26 | 0.26 |
| 45 | 3.40 | Zn 38% | 1.00 | 1.60 | 0.71 | 1.10 |
| 46 | 3.58 | O 44% | 0.12 | 0.25 | 1.40 | 0.59 |
| 47 | 3.63 | Zn 39% | 0.79 | 1.29 | 1.48 | 1.19 |
| 48 | 3.73 | Zn 35% | 0.48 | 1.45 | 1.07 | 1.00 |
| 49 | 3.76 | Zn 45% | 0.46 | 1.46 | 0.31 | 0.75 |
| 50 | 3.81 | O 37% | 0.26 | 1.17 | 0.95 | 0.80 |
| 51 | 3.85 | O 48% | 0.33 | 1.08 | 1.17 | 0.86 |
| 52 | 3.88 | O 50% | 0.16 | 1.56 | 0.21 | 0.64 |
| 53 | 3.96 | Zn 54% | −0.17 | 1.08 | 0.24 | 0.38 |
| 54 | 4.02 | Zn 42% | 2.00 | 2.25 | 1.22 | 1.82 |
| 55 | 4.18 | Zn 41% | 0.78 | 1.96 | 1.15 | 1.30 |
| 56 | 4.22 | O 35% | 0.95 | 2.20 | 1.65 | 1.60 |
| 57 | 4.36 | O 41% | 0.78 | 0.71 | 0.70 | 0.73 |
| 58 | 4.37 | Zn 53% | 0.78 | 0.71 | 0.70 | 0.73 |
| 59 | 4.42 | O 44% | 0.66 | 1.16 | 1.04 | 0.95 |
| 60 | 4.46 | O 36% | 1.05 | 1.63 | 1.06 | 1.25 |
| 61 | 4.51 | O 45% | −0.03 | 0.78 | 0.96 | 0.57 |
| 62 | 4.64 | Zn 52% | 0.77 | 0.89 | 1.03 | 0.90 |
| 63 | 4.67 | O 55% | −0.18 | 0.76 | 0.65 | 0.41 |
| 64 | 4.71 | O 44% | 1.22 | 0.77 | 1.40 | 1.13 |
| 65 | 4.78 | O 40% | 0.78 | 1.30 | 1.11 | 1.06 |
| 66 | 4.83 | O 50% | 1.37 | 2.08 | 3.12 | 2.19 |
| 67 | 4.91 | Zn 51% | 0.79 | 0.98 | 1.06 | 0.94 |
| 68 | 4.93 | Zn 44% | 0.91 | 0.71 | 1.00 | 0.87 |
| 69 | 5.03 | O 67% | 0.03 | 1.37 | 0.13 | 0.51 |
| 70 | 5.12 | Zn 49% | −0.10 | 0.68 | 0.07 | 0.22 |
| 71 | 5.30 | O 44% | −0.81 | 0.75 | −0.18 | −0.08 |
| 72 | 5.31 | O 41% | 1.24 | 1.07 | 1.12 | 1.15 |
| 73 | 5.33 | O 45% | 0.55 | 0.78 | 0.72 | 0.68 |
| 74 | 5.36 | O 48% | 0.02 | 0.79 | 1.08 | 0.63 |
| 75 | 5.46 | O 39% | 0.52 | 1.52 | 1.01 | 1.02 |
| 76 | 5.53 | O 53% | 0.94 | 0.99 | 0.20 | 0.71 |
| 77 | 5.59 | O 49% | 0.36 | 0.67 | 1.17 | 0.73 |
| 78 | 5.77 | O 38% | 0.04 | 1.19 | 0.74 | 0.65 |
| 79 | 5.86 | Zn 40% | 0.18 | 0.79 | 0.34 | 0.44 |
| 80 | 5.90 | O 40% | 0.29 | 0.96 | 0.96 | 0.74 |
| 81 | 5.97 | O 62% | 0.16 | 0.90 | 0.34 | 0.47 |
| 82 | 6.03 | Zn 49% | 0.64 | 0.48 | 0.96 | 0.69 |
| 83 | 6.40 | Zn 44% | 0.91 | 0.97 | −0.26 | 0.54 |
| 84 | 6.61 | Zn 49% | 0.28 | 0.62 | 0.86 | 0.58 |
| 85 | 6.72 | O 60% | 1.06 | 1.45 | 1.48 | 1.33 |
| 86 | 6.85 | O 45% | 0.56 | 0.52 | 0.00 | 0.36 |
| 87 | 6.91 | O 52% | 0.77 | 0.86 | 0.59 | 0.74 |
| 88 | 6.99 | Zn 54% | 0.29 | 0.30 | 0.59 | 0.39 |
| 89 | 7.13 | Zn 58% | 0.68 | 0.66 | 0.71 | 0.69 |
| 90 | 7.14 | O 58% | 0.28 | 1.01 | 0.38 | 0.56 |
| 91 | 7.31 | O 63% | 0.53 | 0.42 | 1.09 | 0.68 |
| 92 | 7.33 | O 44% | 0.64 | 0.65 | 0.63 | 0.64 |
| 93 | 7.33 | O 47% | 0.64 | 0.65 | 0.63 | 0.64 |
| 94 | 7.41 | O 48% | 0.92 | 0.39 | 0.90 | 0.74 |
| 95 | 7.44 | O 52% | 0.98 | 0.63 | 1.11 | 0.90 |
| 96 | 7.57 | O 48% | 0.60 | 0.60 | 1.34 | 0.84 |
| 97 | 7.75 | Zn 44% | 0.78 | 0.51 | 1.21 | 0.83 |
| 98 | 7.84 | O 77% | 0.58 | 0.72 | 0.82 | 0.70 |
| 99 | 8.05 | O 53% | 0.22 | 0.55 | 0.88 | 0.55 |
| 100 | 8.06 | O 58% | 0.48 | 0.78 | 0.51 | 0.59 |
| 101 | 8.26 | O 52% | 0.42 | 0.16 | 0.99 | 0.52 |
| 102 | 8.51 | O 63% | 1.02 | 0.80 | 1.31 | 1.05 |
| 103 | 8.92 | O 67% | 0.23 | 0.65 | 0.97 | 0.62 |
| 104 | 9.35 | O 78% | 0.82 | 0.84 | 0.96 | 0.87 |
| 105 | 9.40 | O 75% | 0.28 | 0.29 | 0.70 | 0.42 |
| 106 | 9.45 | O 81% | 0.64 | 0.47 | 0.61 | 0.57 |
| 107 | 9.60 | O 65% | 0.52 | 0.50 | 0.60 | 0.54 |
| 108 | 9.73 | O 66% | 0.29 | 0.50 | 0.92 | 0.57 |
| 109 | 9.93 | O 66% | 0.32 | 0.33 | 0.59 | 0.41 |
| 110 | 9.93 | O 82% | 0.32 | 0.33 | 0.59 | 0.41 |
| 111 | 10.19 | O 68% | 0.66 | 0.49 | 0.28 | 0.48 |
| 112 | 10.32 | O 73% | 0.45 | 0.51 | 0.73 | 0.56 |
| 113 | 10.33 | O 71% | 0.18 | 0.36 | 0.76 | 0.43 |
| 114 | 10.52 | O 66% | 0.30 | 0.37 | 0.48 | 0.38 |
| 115 | 10.65 | O 78% | −0.07 | 0.42 | 0.10 | 0.15 |
| 116 | 10.74 | O 87% | 0.15 | 0.15 | 0.26 | 0.19 |
| 117 | 10.84 | O 75% | 0.12 | 0.51 | 0.53 | 0.39 |
| 118 | 10.85 | O 68% | 0.17 | 0.61 | 0.49 | 0.42 |
| 119 | 11.11 | O 73% | 0.02 | 0.52 | −0.08 | 0.15 |
| 120 | 11.24 | O 76% | −0.13 | 0.41 | 0.29 | 0.19 |
| 121 | 11.38 | O 80% | −0.28 | 0.03 | 0.75 | 0.17 |
| 122 | 11.51 | O 83% | −0.29 | −0.05 | 0.90 | 0.19 |
| 123 | 11.64 | O 73% | 0.02 | −0.15 | 0.58 | 0.15 |
| 124 | 12.17 | O 80% | 0.07 | 0.06 | 0.77 | 0.30 |
| 125 | 12.41 | O 84% | 0.06 | 0.09 | 0.76 | 0.30 |
| 126 | 12.43 | O 90% | 0.59 | 0.60 | 0.56 | 0.58 |
| 127 | 12.72 | O 82% | −0.03 | 0.37 | 0.37 | 0.24 |
| 128 | 12.74 | O 86% | 0.61 | 0.59 | 0.49 | 0.56 |
| 129 | 12.87 | O 85% | 0.42 | 0.60 | 0.74 | 0.59 |
| 130 | 12.98 | O 84% | 0.65 | 0.35 | 0.51 | 0.51 |
| 131 | 13.01 | O 85% | 0.59 | 0.46 | 0.28 | 0.44 |
| 132 | 13.15 | O 92% | 0.73 | 0.76 | 0.86 | 0.79 |
| 133 | 13.43 | O 82% | 0.37 | 0.47 | 0.54 | 0.46 |
| 134 | 13.44 | O 85% | 0.37 | 0.47 | 0.54 | 0.46 |
| 135 | 13.59 | O 86% | 0.60 | 0.46 | 0.60 | 0.55 |
| 136 | 13.67 | O 85% | 0.18 | 0.36 | 0.74 | 0.43 |
| 137 | 13.69 | O 85% | 0.73 | 0.57 | 0.48 | 0.59 |
| 138 | 13.89 | O 91% | 0.57 | 0.47 | 0.73 | 0.59 |
| 139 | 14.06 | O 89% | 0.53 | 0.24 | 0.66 | 0.48 |
| 140 | 14.17 | O 85% | 0.57 | 0.67 | 0.68 | 0.64 |
| 141 | 14.22 | O 89% | 0.31 | 0.52 | 0.32 | 0.39 |
| 142 | 14.53 | O 86% | 0.63 | 0.51 | 0.43 | 0.52 |
| 143 | 14.57 | O 87% | 0.60 | 0.47 | 0.63 | 0.57 |
| 144 | 14.65 | O 86% | 0.35 | 0.43 | 0.49 | 0.42 |
| 145 | 14.94 | O 85% | 0.47 | 0.52 | 0.50 | 0.49 |
| 146 | 15.00 | O 85% | 0.59 | 0.67 | 0.74 | 0.67 |
| 147 | 15.34 | O 90% | 0.28 | 0.43 | 0.52 | 0.41 |
| 148 | 15.43 | O 89% | 0.13 | 0.69 | 0.61 | 0.48 |
| 149 | 15.51 | O 88% | 0.18 | 0.61 | 0.57 | 0.45 |
| 150 | 15.75 | O 86% | 0.33 | 0.46 | 0.25 | 0.34 |
| 151 | 15.97 | O 87% | 0.04 | 0.34 | 0.69 | 0.36 |
| 152 | 15.97 | O 86% | 0.11 | 0.35 | 0.79 | 0.42 |
| 153 | 16.44 | O 92% | −0.03 | 0.33 | 0.64 | 0.31 |
| 154 | 16.62 | O 91% | 0.25 | 0.50 | 0.74 | 0.50 |
| 155 | 16.72 | O 91% | 0.18 | 0.48 | 0.25 | 0.30 |
| 156 | 16.90 | O 90% | 0.29 | 0.51 | 0.08 | 0.30 |
| 157 | 17.77 | O 92% | 1.40 | 1.41 | 1.72 | 1.51 |
| 158 | 17.85 | O 91% | 1.42 | 1.42 | 1.79 | 1.54 |
| 159 | 18.47 | O 92% | 1.40 | 1.20 | 1.65 | 1.42 |
| 160 | 18.74 | O 91% | 1.43 | 1.22 | 1.63 | 1.42 |
| 161 | 23.55 | O 84% | 0.35 | 0.33 | 0.64 | 0.44 |
| 162 | 23.59 | O 84% | 0.39 | 0.33 | 0.68 | 0.47 |
| 163 | 23.77 | O 85% | 0.50 | 0.43 | 0.60 | 0.51 |
| 164 | 23.84 | O 82% | 0.48 | 0.39 | 0.51 | 0.46 |
| 165 | 24.00 | O 86% | 0.66 | 0.56 | 0.63 | 0.62 |
| 166 | 24.05 | O 82% | 0.40 | 0.39 | 0.50 | 0.43 |
| 167 | 24.12 | O 81% | 0.51 | 0.48 | 0.53 | 0.51 |
| 168 | 24.49 | O 87% | 0.49 | 0.38 | 0.43 | 0.43 |
| 169 | 24.53 | O 83% | 0.44 | 0.34 | 0.48 | 0.42 |
| 170 | 24.60 | O 80% | 0.50 | 0.39 | 0.46 | 0.45 |
| 171 | 24.71 | O 85% | 0.38 | 0.25 | 0.37 | 0.33 |
| 172 | 24.80 | O 84% | 0.28 | 0.49 | 0.65 | 0.47 |
| 173 | 24.81 | O 84% | 0.44 | 0.47 | 0.61 | 0.51 |
| 174 | 25.01 | O 86% | 0.16 | 0.40 | 0.71 | 0.42 |
| 175 | 25.31 | O 85% | 0.12 | 0.14 | −0.11 | 0.05 |
| 176 | 25.37 | O 87% | 0.41 | 0.39 | 0.55 | 0.45 |
| 177 | 25.48 | O 93% | 0.26 | 0.28 | 0.13 | 0.22 |
| 178 | 25.63 | O 93% | 0.40 | 0.44 | 0.75 | 0.53 |
| 179 | 25.66 | O 94% | 0.16 | 0.01 | 0.30 | 0.16 |
| 180 | 25.72 | O 91% | 0.24 | 0.14 | 0.43 | 0.27 |
| 181 | 25.85 | O 93% | 0.35 | 0.19 | 0.36 | 0.30 |
| 182 | 25.89 | O 91% | 0.38 | 0.32 | 0.39 | 0.36 |
| 183 | 25.98 | O 84% | 0.38 | 0.37 | 0.45 | 0.40 |
| 184 | 26.06 | O 90% | 0.45 | 0.50 | 0.69 | 0.55 |
| 185 | 26.31 | O 89% | 0.30 | 0.35 | 0.51 | 0.39 |
| 186 | 26.31 | O 84% | 0.30 | 0.35 | 0.51 | 0.39 |
| 187 | 26.49 | O 84% | 0.31 | 0.25 | 0.35 | 0.30 |
| 188 | 26.60 | O 85% | 0.16 | 0.31 | 0.58 | 0.35 |
| 189 | 26.75 | O 84% | 0.36 | 0.37 | 0.68 | 0.47 |
| 190 | 26.94 | O 89% | −0.04 | 0.40 | 1.17 | 0.51 |
| 191 | 27.19 | O 80% | 0.39 | 0.35 | 0.40 | 0.38 |
| 192 | 27.66 | O 83% | 0.06 | 0.43 | 0.90 | 0.46 |

Over the whole mesh, with the branches numbered by frequency at each wave vector:

| Branch | Range (THz) | Mean γ | Its standard deviation | Heat capacity at 300 K (k) | Mostly |
| --- | --- | --- | --- | --- | --- |
| 1 | 0.15 to 0.72 | −0.82 | 1.24 | 0.999 | Ag 76% |
| 2 | 0.30 to 0.78 | 0.19 | 0.66 | 0.999 | Ag 80% |
| 3 | 0.55 to 1.23 | 0.08 | 0.94 | 0.998 | Ag 53% |
| 4 | 0.72 to 1.24 | 0.10 | 0.65 | 0.998 | Ag 54% |
| 5 | 0.82 to 1.32 | −0.06 | 0.90 | 0.997 | Ag 49% |
| 6 | 1.10 to 1.36 | 0.83 | 0.79 | 0.997 | Ag 58% |
| 7 | 1.26 to 1.43 | 1.12 | 0.73 | 0.996 | Ag 67% |
| 8 | 1.31 to 1.46 | 1.55 | 0.79 | 0.996 | Ag 71% |
| 9 | 1.37 to 1.50 | 1.71 | 0.65 | 0.996 | Ag 73% |
| 10 | 1.42 to 1.57 | 1.96 | 0.61 | 0.995 | Ag 72% |
| 11 | 1.49 to 1.62 | 2.06 | 0.43 | 0.995 | Ag 71% |
| 12 | 1.55 to 1.69 | 1.85 | 0.42 | 0.994 | Ag 72% |
| 13 | 1.59 to 1.73 | 1.50 | 0.41 | 0.994 | Ag 70% |
| 14 | 1.61 to 1.77 | 1.46 | 0.43 | 0.994 | Ag 70% |
| 15 | 1.71 to 1.82 | 1.37 | 0.56 | 0.993 | Ag 65% |
| 16 | 1.76 to 1.86 | 1.53 | 0.48 | 0.993 | Ag 65% |
| 17 | 1.81 to 1.92 | 1.24 | 0.44 | 0.993 | Ag 61% |
| 18 | 1.87 to 1.99 | 1.14 | 0.54 | 0.992 | Ag 58% |
| 19 | 1.93 to 2.04 | 1.20 | 0.54 | 0.992 | Ag 55% |
| 20 | 1.96 to 2.13 | 1.12 | 0.42 | 0.991 | Ag 49% |
| 21 | 2.05 to 2.20 | 1.01 | 0.41 | 0.990 | Ag 46% |
| 22 | 2.11 to 2.23 | 0.76 | 0.36 | 0.990 | Ag 45% |
| 23 | 2.19 to 2.32 | 0.71 | 0.33 | 0.989 | Ag 43% |
| 24 | 2.23 to 2.36 | 0.89 | 0.29 | 0.989 | Ag 43% |
| 25 | 2.29 to 2.42 | 0.86 | 0.29 | 0.988 | Ag 43% |
| 26 | 2.34 to 2.48 | 0.79 | 0.33 | 0.988 | Ag 39% |
| 27 | 2.40 to 2.54 | 0.85 | 0.39 | 0.987 | Ag 34% |
| 28 | 2.45 to 2.62 | 0.83 | 0.29 | 0.986 | Zn 33% |
| 29 | 2.48 to 2.67 | 0.84 | 0.29 | 0.986 | Ag 32% |
| 30 | 2.55 to 2.73 | 0.87 | 0.30 | 0.985 | Zn 33% |
| 31 | 2.66 to 2.80 | 0.82 | 0.32 | 0.984 | Zn 34% |
| 32 | 2.71 to 2.87 | 0.97 | 0.38 | 0.984 | Zn 33% |
| 33 | 2.78 to 2.93 | 0.80 | 0.31 | 0.983 | Zn 33% |
| 34 | 2.81 to 2.96 | 0.85 | 0.41 | 0.982 | Zn 32% |
| 35 | 2.88 to 3.04 | 0.83 | 0.32 | 0.981 | Zn 35% |
| 36 | 2.92 to 3.10 | 0.87 | 0.27 | 0.981 | Zn 34% |
| 37 | 2.99 to 3.19 | 0.91 | 0.35 | 0.980 | Zn 37% |
| 38 | 3.04 to 3.22 | 0.87 | 0.31 | 0.979 | Zn 36% |
| 39 | 3.10 to 3.28 | 0.86 | 0.31 | 0.979 | Zn 37% |
| 40 | 3.14 to 3.32 | 0.89 | 0.33 | 0.978 | Zn 38% |
| 41 | 3.20 to 3.40 | 0.98 | 0.37 | 0.977 | Zn 38% |
| 42 | 3.29 to 3.45 | 0.95 | 0.32 | 0.976 | Zn 38% |
| 43 | 3.34 to 3.49 | 0.89 | 0.34 | 0.976 | Zn 39% |
| 44 | 3.37 to 3.55 | 0.85 | 0.36 | 0.975 | Zn 40% |
| 45 | 3.41 to 3.64 | 0.89 | 0.29 | 0.974 | Zn 38% |
| 46 | 3.50 to 3.67 | 0.99 | 0.26 | 0.973 | Zn 36% |
| 47 | 3.56 to 3.76 | 1.05 | 0.32 | 0.972 | Zn 35% |
| 48 | 3.61 to 3.80 | 1.01 | 0.28 | 0.971 | Zn 36% |
| 49 | 3.65 to 3.85 | 1.03 | 0.34 | 0.970 | Zn 37% |
| 50 | 3.73 to 3.89 | 1.07 | 0.31 | 0.969 | Zn 37% |
| 51 | 3.82 to 3.99 | 0.95 | 0.28 | 0.968 | Zn 38% |
| 52 | 3.87 to 4.04 | 0.96 | 0.26 | 0.967 | Zn 38% |
| 53 | 3.93 to 4.14 | 1.02 | 0.25 | 0.966 | Zn 39% |
| 54 | 3.99 to 4.18 | 1.03 | 0.24 | 0.965 | Zn 39% |
| 55 | 4.09 to 4.25 | 0.95 | 0.26 | 0.964 | Zn 39% |
| 56 | 4.14 to 4.28 | 0.94 | 0.22 | 0.963 | Zn 39% |
| 57 | 4.20 to 4.37 | 1.03 | 0.24 | 0.962 | Zn 39% |
| 58 | 4.26 to 4.42 | 1.00 | 0.21 | 0.961 | Zn 39% |
| 59 | 4.32 to 4.49 | 1.03 | 0.25 | 0.959 | Zn 39% |
| 60 | 4.37 to 4.55 | 1.00 | 0.17 | 0.958 | O 38% |
| 61 | 4.49 to 4.61 | 1.05 | 0.22 | 0.957 | O 40% |
| 62 | 4.54 to 4.67 | 1.04 | 0.26 | 0.956 | Zn 40% |
| 63 | 4.59 to 4.72 | 0.98 | 0.20 | 0.955 | O 39% |
| 64 | 4.64 to 4.75 | 1.03 | 0.19 | 0.954 | Zn 41% |
| 65 | 4.72 to 4.91 | 0.98 | 0.24 | 0.953 | O 40% |
| 66 | 4.78 to 4.93 | 0.86 | 0.29 | 0.951 | O 42% |
| 67 | 4.86 to 5.02 | 0.83 | 0.25 | 0.950 | O 44% |
| 68 | 4.91 to 5.06 | 0.87 | 0.25 | 0.949 | O 43% |
| 69 | 4.98 to 5.13 | 0.65 | 0.20 | 0.947 | O 45% |
| 70 | 5.07 to 5.26 | 0.64 | 0.18 | 0.945 | O 44% |
| 71 | 5.17 to 5.32 | 0.66 | 0.25 | 0.944 | O 44% |
| 72 | 5.20 to 5.40 | 0.68 | 0.17 | 0.942 | O 44% |
| 73 | 5.32 to 5.50 | 0.46 | 0.18 | 0.940 | O 47% |
| 74 | 5.37 to 5.52 | 0.46 | 0.15 | 0.939 | O 47% |
| 75 | 5.44 to 5.64 | 0.53 | 0.21 | 0.937 | O 47% |
| 76 | 5.53 to 5.73 | 0.54 | 0.22 | 0.935 | O 44% |
| 77 | 5.63 to 5.84 | 0.60 | 0.19 | 0.933 | O 47% |
| 78 | 5.73 to 5.91 | 0.57 | 0.20 | 0.931 | O 49% |
| 79 | 5.79 to 5.96 | 0.51 | 0.23 | 0.929 | O 53% |
| 80 | 5.85 to 6.06 | 0.56 | 0.24 | 0.928 | O 52% |
| 81 | 5.97 to 6.24 | 0.82 | 0.24 | 0.925 | O 48% |
| 82 | 6.06 to 6.37 | 0.76 | 0.17 | 0.922 | O 45% |
| 83 | 6.21 to 6.50 | 0.84 | 0.16 | 0.918 | O 44% |
| 84 | 6.29 to 6.68 | 0.82 | 0.12 | 0.915 | O 43% |
| 85 | 6.63 to 6.80 | 0.71 | 0.12 | 0.909 | O 45% |
| 86 | 6.65 to 6.93 | 0.66 | 0.12 | 0.908 | O 45% |
| 87 | 6.82 to 6.98 | 0.73 | 0.09 | 0.904 | O 46% |
| 88 | 6.89 to 7.07 | 0.72 | 0.11 | 0.902 | O 43% |
| 89 | 6.99 to 7.19 | 0.71 | 0.11 | 0.900 | O 42% |
| 90 | 7.03 to 7.22 | 0.69 | 0.10 | 0.898 | O 44% |
| 91 | 7.18 to 7.32 | 0.68 | 0.09 | 0.895 | O 42% |
| 92 | 7.27 to 7.38 | 0.78 | 0.11 | 0.893 | O 47% |
| 93 | 7.31 to 7.50 | 0.78 | 0.07 | 0.891 | O 46% |
| 94 | 7.37 to 7.54 | 0.76 | 0.10 | 0.889 | O 47% |
| 95 | 7.44 to 7.73 | 0.70 | 0.09 | 0.886 | O 53% |
| 96 | 7.50 to 7.78 | 0.73 | 0.10 | 0.885 | O 51% |
| 97 | 7.64 to 7.86 | 0.75 | 0.12 | 0.882 | O 50% |
| 98 | 7.79 to 7.95 | 0.59 | 0.09 | 0.877 | O 59% |
| 99 | 7.88 to 8.10 | 0.51 | 0.09 | 0.874 | O 56% |
| 100 | 7.92 to 8.21 | 0.52 | 0.08 | 0.871 | O 51% |
| 101 | 8.27 to 8.58 | 0.43 | 0.04 | 0.862 | O 55% |
| 102 | 8.41 to 8.71 | 0.78 | 0.21 | 0.857 | O 65% |
| 103 | 8.75 to 9.03 | 0.77 | 0.12 | 0.847 | O 68% |
| 104 | 9.01 to 9.34 | 0.68 | 0.09 | 0.838 | O 78% |
| 105 | 9.42 to 9.49 | 0.56 | 0.03 | 0.829 | O 78% |
| 106 | 9.45 to 9.62 | 0.57 | 0.05 | 0.827 | O 75% |
| 107 | 9.54 to 9.67 | 0.55 | 0.03 | 0.824 | O 71% |
| 108 | 9.60 to 9.76 | 0.61 | 0.03 | 0.822 | O 71% |
| 109 | 9.79 to 9.96 | 0.44 | 0.03 | 0.816 | O 69% |
| 110 | 9.94 to 10.13 | 0.44 | 0.04 | 0.811 | O 76% |
| 111 | 10.11 to 10.28 | 0.47 | 0.04 | 0.805 | O 74% |
| 112 | 10.18 to 10.37 | 0.48 | 0.03 | 0.802 | O 73% |
| 113 | 10.32 to 10.44 | 0.50 | 0.04 | 0.799 | O 69% |
| 114 | 10.38 to 10.54 | 0.42 | 0.07 | 0.795 | O 66% |
| 115 | 10.54 to 10.65 | 0.37 | 0.10 | 0.791 | O 76% |
| 116 | 10.61 to 10.79 | 0.35 | 0.08 | 0.788 | O 76% |
| 117 | 10.71 to 10.84 | 0.33 | 0.09 | 0.785 | O 74% |
| 118 | 10.81 to 11.03 | 0.25 | 0.05 | 0.781 | O 74% |
| 119 | 11.03 to 11.15 | 0.17 | 0.06 | 0.774 | O 73% |
| 120 | 11.08 to 11.30 | 0.18 | 0.04 | 0.771 | O 74% |
| 121 | 11.30 to 11.55 | 0.15 | 0.02 | 0.763 | O 83% |
| 122 | 11.36 to 11.60 | 0.15 | 0.01 | 0.761 | O 85% |
| 123 | 11.65 to 12.23 | 0.15 | 0.06 | 0.745 | O 77% |
| 124 | 11.94 to 12.38 | 0.22 | 0.07 | 0.734 | O 81% |
| 125 | 12.42 to 12.63 | 0.34 | 0.06 | 0.724 | O 85% |
| 126 | 12.46 to 12.68 | 0.43 | 0.11 | 0.720 | O 86% |
| 127 | 12.67 to 12.81 | 0.40 | 0.11 | 0.716 | O 85% |
| 128 | 12.73 to 12.88 | 0.46 | 0.10 | 0.712 | O 85% |
| 129 | 12.87 to 12.99 | 0.53 | 0.06 | 0.709 | O 86% |
| 130 | 12.94 to 13.08 | 0.52 | 0.07 | 0.706 | O 86% |
| 131 | 13.02 to 13.21 | 0.53 | 0.07 | 0.701 | O 85% |
| 132 | 13.16 to 13.37 | 0.61 | 0.11 | 0.697 | O 86% |
| 133 | 13.26 to 13.54 | 0.60 | 0.10 | 0.692 | O 87% |
| 134 | 13.36 to 13.56 | 0.58 | 0.14 | 0.688 | O 86% |
| 135 | 13.48 to 13.88 | 0.55 | 0.10 | 0.682 | O 86% |
| 136 | 13.56 to 13.94 | 0.51 | 0.17 | 0.679 | O 86% |
| 137 | 13.74 to 14.00 | 0.62 | 0.09 | 0.672 | O 87% |
| 138 | 13.89 to 14.07 | 0.59 | 0.08 | 0.669 | O 87% |
| 139 | 14.03 to 14.20 | 0.55 | 0.06 | 0.666 | O 87% |
| 140 | 14.09 to 14.23 | 0.53 | 0.07 | 0.663 | O 86% |
| 141 | 14.22 to 14.57 | 0.46 | 0.03 | 0.658 | O 87% |
| 142 | 14.33 to 14.60 | 0.42 | 0.06 | 0.651 | O 86% |
| 143 | 14.59 to 14.76 | 0.47 | 0.06 | 0.644 | O 87% |
| 144 | 14.68 to 14.88 | 0.46 | 0.04 | 0.640 | O 87% |
| 145 | 14.90 to 15.11 | 0.62 | 0.03 | 0.632 | O 86% |
| 146 | 15.01 to 15.31 | 0.60 | 0.03 | 0.628 | O 88% |
| 147 | 15.27 to 15.42 | 0.41 | 0.03 | 0.620 | O 89% |
| 148 | 15.30 to 15.48 | 0.42 | 0.04 | 0.618 | O 89% |
| 149 | 15.53 to 15.73 | 0.42 | 0.04 | 0.608 | O 87% |
| 150 | 15.67 to 15.94 | 0.40 | 0.03 | 0.603 | O 87% |
| 151 | 15.88 to 15.99 | 0.41 | 0.02 | 0.598 | O 87% |
| 152 | 15.91 to 16.27 | 0.36 | 0.04 | 0.593 | O 88% |
| 153 | 16.44 to 16.51 | 0.38 | 0.03 | 0.578 | O 92% |
| 154 | 16.47 to 16.62 | 0.42 | 0.03 | 0.575 | O 91% |
| 155 | 16.73 to 16.83 | 0.32 | 0.02 | 0.566 | O 91% |
| 156 | 16.81 to 16.98 | 0.31 | 0.01 | 0.563 | O 91% |
| 157 | 17.79 to 17.93 | 1.52 | 0.01 | 0.527 | O 91% |
| 158 | 17.84 to 18.04 | 1.49 | 0.03 | 0.526 | O 91% |
| 159 | 18.49 to 18.79 | 1.41 | 0.01 | 0.502 | O 91% |
| 160 | 18.55 to 18.91 | 1.41 | 0.02 | 0.500 | O 91% |
| 161 | 23.50 to 23.57 | 0.46 | 0.01 | 0.344 | O 83% |
| 162 | 23.53 to 23.68 | 0.48 | 0.02 | 0.342 | O 83% |
| 163 | 23.74 to 23.88 | 0.51 | 0.01 | 0.337 | O 85% |
| 164 | 23.82 to 23.96 | 0.52 | 0.04 | 0.334 | O 84% |
| 165 | 23.94 to 24.09 | 0.52 | 0.04 | 0.331 | O 83% |
| 166 | 24.03 to 24.12 | 0.49 | 0.02 | 0.329 | O 82% |
| 167 | 24.14 to 24.44 | 0.49 | 0.03 | 0.322 | O 84% |
| 168 | 24.37 to 24.51 | 0.43 | 0.02 | 0.319 | O 84% |
| 169 | 24.49 to 24.62 | 0.45 | 0.02 | 0.316 | O 84% |
| 170 | 24.53 to 24.70 | 0.44 | 0.03 | 0.315 | O 83% |
| 171 | 24.71 to 24.89 | 0.42 | 0.04 | 0.310 | O 86% |
| 172 | 24.76 to 25.00 | 0.47 | 0.04 | 0.308 | O 85% |
| 173 | 24.85 to 25.21 | 0.41 | 0.05 | 0.303 | O 85% |
| 174 | 24.97 to 25.31 | 0.30 | 0.10 | 0.300 | O 86% |
| 175 | 25.29 to 25.40 | 0.22 | 0.10 | 0.295 | O 89% |
| 176 | 25.39 to 25.54 | 0.32 | 0.09 | 0.293 | O 90% |
| 177 | 25.49 to 25.65 | 0.31 | 0.07 | 0.289 | O 91% |
| 178 | 25.59 to 25.68 | 0.23 | 0.07 | 0.287 | O 92% |
| 179 | 25.66 to 25.85 | 0.29 | 0.07 | 0.285 | O 90% |
| 180 | 25.73 to 25.87 | 0.37 | 0.07 | 0.284 | O 89% |
| 181 | 25.81 to 26.00 | 0.36 | 0.06 | 0.282 | O 89% |
| 182 | 25.88 to 26.08 | 0.37 | 0.04 | 0.280 | O 89% |
| 183 | 25.97 to 26.14 | 0.35 | 0.03 | 0.278 | O 90% |
| 184 | 26.08 to 26.27 | 0.38 | 0.05 | 0.275 | O 89% |
| 185 | 26.22 to 26.43 | 0.43 | 0.05 | 0.271 | O 87% |
| 186 | 26.25 to 26.50 | 0.41 | 0.05 | 0.269 | O 86% |
| 187 | 26.46 to 26.66 | 0.41 | 0.04 | 0.265 | O 85% |
| 188 | 26.58 to 26.74 | 0.38 | 0.05 | 0.263 | O 83% |
| 189 | 26.67 to 27.15 | 0.42 | 0.04 | 0.257 | O 84% |
| 190 | 26.95 to 27.21 | 0.41 | 0.04 | 0.253 | O 82% |
| 191 | 27.11 to 27.51 | 0.46 | 0.05 | 0.248 | O 83% |
| 192 | 27.33 to 27.65 | 0.48 | 0.02 | 0.244 | O 83% |

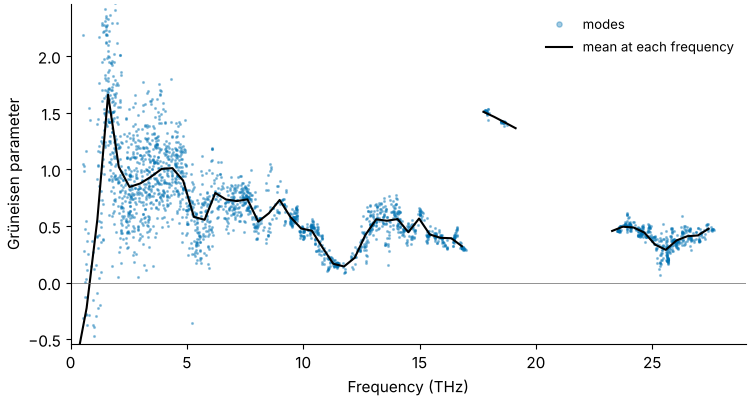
The volume Grüneisen parameters of 2,500 modes of F2 picked at random from the mesh, of which 25 lie outside the plot. A positive one softens as the crystal swells. Modes with a negative one hold 2.0% of the heat capacity at 300 K.

#### Expansion to first order

Warming at a fixed cell builds up a thermal pressure, positive in compression, whose slope with temperature is Σ c·γᵢ/V over the modes, where c is a mode's heat capacity. Letting the cell yield turns that into α = S·Σ c·γ/V. At 300 K, Cv = 2.3026 k per atom and V = 12.838 Å³ per atom, so Cv/V = 2.4763 MPa/K.

| Direction | γ, weighted by heat capacity | Thermal pressure's slope (MPa/K) | α (10⁻⁶/K) |
| --- | --- | --- | --- |
| xx | 0.420 | 1.039 | −5.65 |
| yy | 0.822 | 2.037 | 20.16 |
| zz | 0.963 | 2.386 | 9.85 |
| yz | 0.000 | 0.000 | 0.00 |
| xz | 0.128 | 0.317 | 15.18 |
| xy | 0.000 | 0.000 | 0.00 |

The first three add up to a volume coefficient of 24.4×10⁻⁶/K, and the shears are engineering strains. The tensor's principal values are −8.8, 12.9, 20.2×10⁻⁶/K. Zero-point motion alone swells the static cell by 0.60% in volume. The heat capacity at constant pressure adds T·V·α·C·α, which is 0.0177 k per atom at 300 K.

| T (K) | γ = αBV/Cv | α along a (10⁻⁶/K) | along b | along c | α volume | Volume over the static one (%) | Cp (J/(K mol of atoms)) |
| --- | --- | --- | --- | --- | --- | --- | --- |
| 30 | 0.593 | −4.35 | 1.12 | 6.19 | 3.02 | 0.598 | 2.638 |
| 40 | 0.703 | −5.04 | 3.72 | 6.67 | 5.41 | 0.602 | 3.998 |
| 50 | 0.748 | −5.55 | 6.23 | 6.85 | 7.60 | 0.609 | 5.276 |
| 75 | 0.771 | −6.23 | 10.94 | 7.08 | 11.87 | 0.634 | 7.997 |
| 100 | 0.757 | −6.45 | 13.82 | 7.38 | 14.83 | 0.667 | 10.176 |
| 125 | 0.738 | −6.47 | 15.66 | 7.74 | 17.01 | 0.707 | 11.985 |
| 150 | 0.720 | −6.40 | 16.93 | 8.10 | 18.71 | 0.752 | 13.518 |
| 200 | 0.693 | −6.16 | 18.55 | 8.77 | 21.24 | 0.852 | 15.980 |
| 250 | 0.673 | −5.90 | 19.53 | 9.32 | 23.04 | 0.963 | 17.853 |
| 300 | 0.659 | −5.66 | 20.16 | 9.77 | 24.35 | 1.082 | 19.292 |
| 350 | 0.649 | −5.47 | 20.59 | 10.12 | 25.33 | 1.206 | 20.405 |
| 400 | 0.642 | −5.31 | 20.90 | 10.40 | 26.07 | 1.335 | 21.271 |
| 450 | 0.637 | −5.19 | 21.13 | 10.62 | 26.64 | 1.466 | 21.952 |
| 500 | 0.632 | −5.09 | 21.30 | 10.79 | 27.08 | 1.601 | 22.494 |
| 600 | 0.626 | −4.94 | 21.53 | 11.04 | 27.71 | 1.875 | 23.292 |
| 700 | 0.623 | −4.85 | 21.68 | 11.21 | 28.12 | 2.154 | 23.842 |
| 800 | 0.620 | −4.78 | 21.78 | 11.32 | 28.40 | 2.437 | 24.242 |
| 900 | 0.618 | −4.73 | 21.85 | 11.40 | 28.60 | 2.722 | 24.546 |
| 1000 | 0.617 | −4.70 | 21.90 | 11.46 | 28.75 | 3.009 | 24.788 |

Under 30 K the mesh is too coarse for the few modes that count.

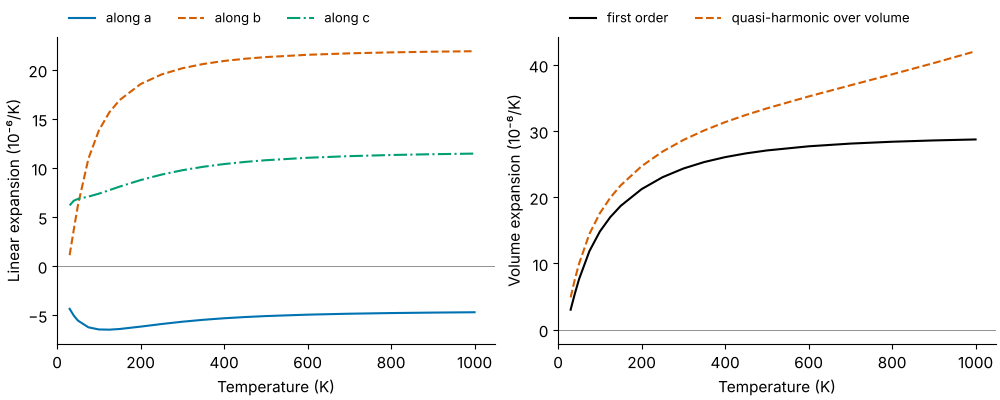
The coefficients of thermal expansion of F2, along the conventional cell's axes to first order (left) and of its volume (right). The quasi-harmonic curve ends where its least free energy leaves the volumes in the fit, or at 1,000 K.

#### The quasi-harmonic approximation over volume

At each of these volumes the cell's shape and the atoms were relaxed in the static potential, and the phonons were calculated again. Energies are in meV per atom, the static one being measured from the static minimum.

| Change (%) | Volume (Å³/atom) | Static energy | Static pressure (GPa) | Lowest mode (THz) | Mean (THz) | Phonons' free energy at 0 K | 300 K | 600 K | 900 K | In the fit |
| --- | --- | --- | --- | --- | --- | --- | --- | --- | --- | --- |
| −3.5 | 12.389 | 3.21 | 2.153 | 0.12 | 10.579 | 65.62 | 26.79 | −73.73 | −210.86 | no |
| −2.0 | 12.581 | 1.09 | 1.338 | 0.14 | 10.532 | 65.34 | 26.32 | −74.57 | −212.08 | yes |
| −1.0 | 12.710 | 0.27 | 0.679 | 0.13 | 10.483 | 65.03 | 25.77 | −75.51 | −213.45 | yes |
| 0.0 | 12.838 | 0.00 | 0.000 | 0.15 | 10.432 | 64.71 | 25.21 | −76.49 | −214.86 | yes |
| 1.0 | 12.966 | 0.27 | −0.659 | 0.15 | 10.380 | 64.39 | 24.59 | −77.57 | −216.43 | yes |
| 2.0 | 13.095 | 1.04 | −1.280 | 0.14 | 10.329 | 64.08 | 23.95 | −78.70 | −218.08 | yes |
| 3.5 | 13.287 | 3.11 | −2.136 | 0.13 | 10.254 | 63.61 | 22.87 | −80.66 | −220.95 | yes |
| 5.0 | 13.480 | 6.13 | −2.873 | 0.16 | 10.194 | 63.24 | 22.15 | −81.90 | −222.77 | yes |
| 7.0 | 13.737 | 11.45 | −3.716 | 0.16 | 10.113 | 62.74 | 20.84 | −84.30 | −226.28 | yes |
| 9.5 | 14.058 | 19.45 | −4.095 | 0.12 | 10.092 | 62.60 | 20.43 | −85.07 | −227.42 | no |

Modes that are imaginary or under 0.1 THz are left out of the sums, and take their entropy with them. So the fit uses the longest run of volumes round the static one in which a real lowest mode keeps a third of its frequency, the share that is left out changes by under 0.05%, the cell relaxed, and the results lie on smooth curves.

The static energy is fitted by a third-order Birch–Murnaghan curve, which gives the calculated pressures within 0.09 GPa, and the phonons' free energy by a parabola, which misses it at 300 K by at most 0.148 meV per atom. Their sum F is least at the equilibrium volume. There B = V·∂²F/∂V², α = (∂s/∂V)/B with s the entropy, and Cp = Cv + T·V·B·α².

| T (K) | Volume (Å³/atom) | B (GPa) | α volume (10⁻⁶/K) | The same to first order | Cp (J/(K mol of atoms)) |
| --- | --- | --- | --- | --- | --- |
| 0 | 12.9106 | 66.7 | 0.0 | 0.0 | 0.000 |
| 50 | 12.9129 | 66.3 | 9.9 | 7.6 | 5.308 |
| 75 | 12.9169 | 66.0 | 14.5 | 11.9 | 8.027 |
| 100 | 12.9221 | 65.6 | 17.6 | 14.8 | 10.204 |
| 125 | 12.9282 | 65.3 | 19.9 | 17.0 | 12.010 |
| 150 | 12.9351 | 64.9 | 21.8 | 18.7 | 13.542 |
| 200 | 12.9502 | 64.2 | 24.7 | 21.2 | 16.001 |
| 250 | 12.9669 | 63.5 | 26.9 | 23.0 | 17.871 |
| 300 | 12.9848 | 62.7 | 28.7 | 24.4 | 19.307 |
| 350 | 13.0039 | 61.9 | 30.1 | 25.3 | 20.417 |
| 400 | 13.0241 | 61.2 | 31.4 | 26.1 | 21.280 |
| 450 | 13.0449 | 60.4 | 32.5 | 26.6 | 21.961 |
| 500 | 13.0663 | 59.6 | 33.4 | 27.1 | 22.503 |
| 600 | 13.1113 | 58.0 | 35.2 | 27.7 | 23.306 |
| 700 | 13.1587 | 56.4 | 36.9 | 28.1 | 23.869 |
| 800 | 13.2084 | 54.7 | 38.6 | 28.4 | 24.289 |
| 900 | 13.2607 | 53.0 | 40.3 | 28.6 | 24.623 |
| 1000 | 13.3153 | 51.2 | 42.1 | 28.7 | 24.904 |

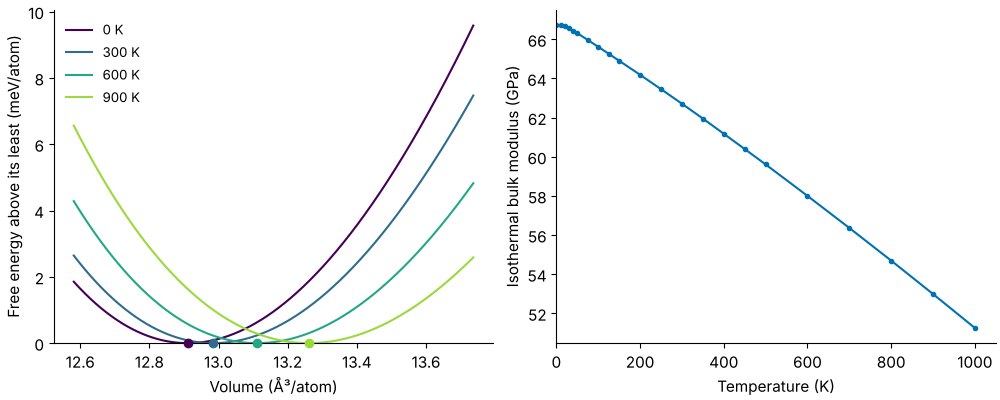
The fitted quasi-harmonic free energy of F2 against volume, each curve measured from its own lowest value, with a dot on each minimum that lies inside the range (left). The bulk modulus is the curvature at the minimum (right).

#### Error bars

The first-order calculation was repeated with a supercell of 1344 atoms, a mesh of 6×4×4 and strains of ±1.0%. Its lowest mode is 0.30 THz. At 300 K the two runs give the following.

| Run | α along a (10⁻⁶/K) | along b | along c | α volume | γ = αBV/Cv | Static B (GPa) | Cp (J/(K mol of atoms)) | Entropy (J/(K mol of atoms)) |
| --- | --- | --- | --- | --- | --- | --- | --- | --- |
| Main | −5.66 | 20.16 | 9.77 | 24.35 | 0.66 | 67.06 | 19.29 | 24.71 |
| Repeated | −4.74 | 21.40 | 8.28 | 25.01 | 0.68 | 67.00 | 19.29 | 24.72 |

The fit over volume was repeated without an outer volume.

| Fit | B (GPa) | α volume (10⁻⁶/K) |
| --- | --- | --- |
| All volumes | 62.71 | 28.66 |
| Without the smallest | 64.32 | 28.68 |
| Without the largest | 62.47 | 28.78 |

| Value | Source | Arithmetic | Change |
| --- | --- | --- | --- |
| Volume expansion, first order (10⁻⁶/K) | supercell, mesh and strain | 25.01 − 24.35 | 0.66 |
| Volume expansion, first order (10⁻⁶/K) | the two theories | 28.66 − 24.35 | 4.31 |
| Volume expansion, quasi-harmonic over volume (10⁻⁶/K) | the two theories | 24.35 − 28.66 | −4.31 |
| Volume expansion, quasi-harmonic over volume (10⁻⁶/K) | the fit's range | 28.78 − 28.66 | 0.12 |
| Grüneisen parameter, αBV/Cv | supercell, mesh and strain | 0.68 − 0.66 | 0.02 |
| Grüneisen parameter, αBV/Cv | the two theories | 4.31 × 0.0271, which is BV/Cv in 10⁶ K | 0.12 |
| Cp (J/(K mol of atoms)) | supercell, mesh and strain | 19.29 − 19.29 | 0.00 |
| Cp (J/(K mol of atoms)) | the expansion's bar | 2 × 4.36/41.86 × 0.15, which is Cp − Cv; 41.86 is the sum of the principal expansions without their signs | 0.03 |
| Vibrational entropy (J/(K mol of atoms)) | supercell, mesh and strain | 24.72 − 24.71 | 0.01 |
| Static bulk modulus (GPa) | supercell, mesh and strain | 67.00 − 67.06 | −0.06 |
| Bulk modulus, quasi-harmonic over volume (GPa) | the fit's range | 64.32 − 62.71 | 1.61 |

A value's bar is the root of the sum of the squares of its changes, and at least one in the last place that is printed.

### The polymorph's values

| At 300 K | Value | Error bar | The bar covers |
| --- | --- | --- | --- |
| Volume expansion, first order (10⁻⁶/K) | 24.4 | ±4.4 | supercell, mesh and strain; the two theories |
| Volume expansion, quasi-harmonic over volume (10⁻⁶/K) | 28.7 | ±4.3 | the two theories; the fit's range |
| Grüneisen parameter, αBV/Cv | 0.66 | ±0.12 | supercell, mesh and strain; the two theories |
| Cp (J/(K mol of atoms)) | 19.29 | ±0.03 | supercell, mesh and strain; the expansion's bar |
| Vibrational entropy (J/(K mol of atoms)) | 24.71 | ±0.01 | supercell, mesh and strain |
| Static bulk modulus (GPa) | 67.1 | ±0.1 | supercell, mesh and strain |
| Bulk modulus, quasi-harmonic over volume (GPa) | 62.7 | ±1.6 | the fit's range |
| Cp (J/(g K)) | 0.437 | ±0.001 | supercell, mesh and strain; the expansion's bar |
| Debye temperature of the hot limit, from the mean square frequency (K) | 817 | not calculated | nothing |

The linear expansion of F2 at 300 K, to first order and in 10⁻⁶/K, is:

| Run | Along a | Along b | Along c | Least principal value | Middle | Greatest |
| --- | --- | --- | --- | --- | --- | --- |
| Main | −5.7 | 20.2 | 9.8 | −8.8 | 12.9 | 20.2 |
| Repeated with other settings | −4.7 | 21.4 | 8.3 | −8.1 | 11.8 | 21.4 |

As a test, six supercells were drawn from the harmonic phonons' own distribution of displacements, with zero-point motion. This is the rms force that the harmonic constants miss in them, as a share of the whole, at the first of 100, 300 and 600 K where it passes 40%. The test's supercell is smaller than the phonons', and has harmonic constants of its own. A large share need not shift an element's mean frequency much.

| T (K) | All atoms of F2 | O | Zn | As | Ag |
| --- | --- | --- | --- | --- | --- |
| 300 | 26% | 26% | 31% | 21% | 56% |

No bar covers anharmonicity beyond the quasi-harmonic level or the functional's error. For these phonons DFT's structure of F2 was relaxed afresh in the learned potential, which changed it by 1.8% in volume and up to 0.41 Å in an atom's place. The phonons are those of the result, which can differ from the search's structure too. For Ag in F2 56% of the rms force isn't harmonic at 300 K, so that element's motion is rough from there. No separate long-range electric term is added to the phonons, so the splitting of longitudinal from transverse optical modes is missing at Γ and rough near it. Values above room temperature assume that the phase survives.

## Powder patterns and thermal motion of polymorph F2

DFT here is VASP in r²SCAN+rVV10.

The phonons here are calculated in the learned interatomic potential that was used for the structure search.

A powder pattern is how a laboratory would recognise the phase. The lines' places follow from the cell by Bragg's law, λ = 2d sin θ, and their strengths from the structure factor F = Σ f·exp(−2π² g·U·g)·exp(2πi g·r), summed over the atoms. Here g is the reciprocal vector of length 1/d, r an atom's place, U its tensor of mean square displacements, and f its scattering strength. For X-rays f starts at the atomic number and falls with sin θ/λ, and for neutrons it's a fixed length, which doesn't grow with the atomic number. Both come from standard tables for neutral, natural atoms. The wavelength is set to λ = 1.5406 Å (copper Kα₁) throughout.

Polymorph F2's values are those of ordering F2-1 (P2_1, 64 atoms) alone. It stands for 100% of the weight at 300 K, which is its own and that of any other orderings that weren't calculated and are assigned to it. It is periodic, so disorder among the sites isn't included.

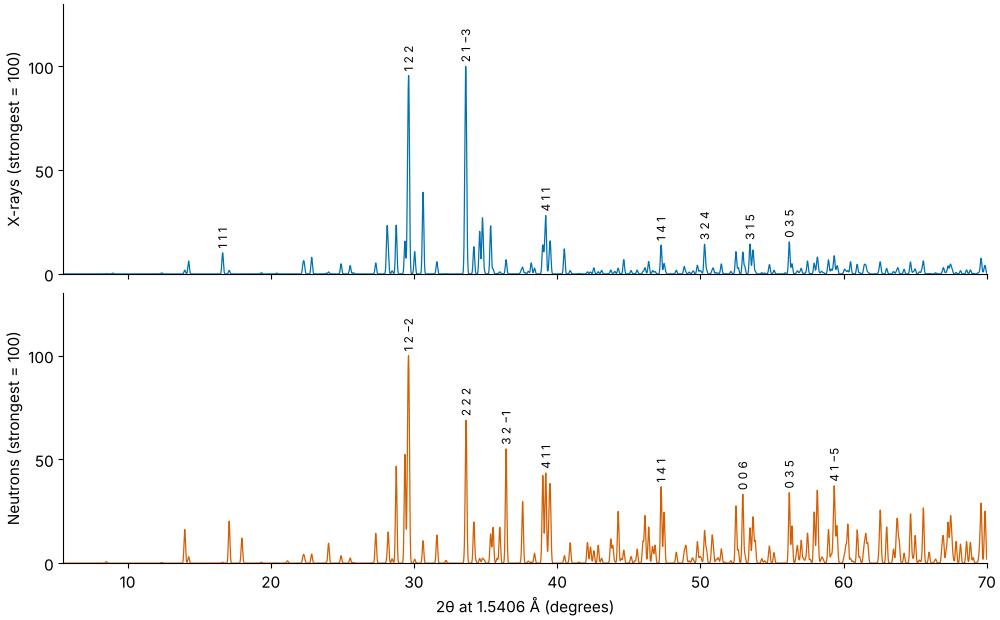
The calculated powder pattern of F2, for X-rays (top) and neutrons (bottom). Lines are given a full width of 0.12°, and some strong peaks are labelled, in the conventional cell of F2, by the reflection that adds the most at their top.

### Polymorph F2

DFT's static cell, in P2_1, has a = 9.867, b = 7.924 and c = 10.320 Å, with α = 90.0°, β = 90.2° and γ = 90.0°. The thermal strain comes from the learned potential's phonons in twelve strained cells. To first order it is the elastic compliance times Σ E·γ/V, where E is a mode's energy with its zero-point part, γ its Grüneisen tensor and V the volume. At 300 K that gives −0.09%, 0.73% and 0.43% along a, b and c. The cell then has a = 9.858, b = 7.982 and c = 10.365 Å, with α = 90.0°, β = 90.0° and γ = 90.0°, which is 1.1% larger in volume. The fractional coordinates are left as DFT's.

#### Thermal motion

An atom of mass m has U = Σ E·e·e*/(m·ω²), averaged over the mesh's wave vectors and summed over the branches, where E is a mode's energy with its zero-point part and e the atom's part of its eigenvector. These come from the learned potential's harmonic phonons, on a mesh of 8×6×6. A finite mesh misses a little of the longest waves' motion. At 300 K the distinct sites have the following, in Å², with B = 8π²U for the mean.

| Element and Wyckoff letter | x | y | z | Least U | Middle | Greatest | Mean U | B |
| --- | --- | --- | --- | --- | --- | --- | --- | --- |
| O a | 0.6532 | 0.3017 | 0.5841 | 0.0085 | 0.0112 | 0.0221 | 0.0139 | 1.10 |
| O a | 0.6564 | 0.2780 | 0.9358 | 0.0082 | 0.0102 | 0.0180 | 0.0121 | 0.96 |
| O a | 0.1428 | 0.2120 | 0.5624 | 0.0084 | 0.0098 | 0.0260 | 0.0148 | 1.17 |
| O a | 0.0142 | 0.1967 | 0.8234 | 0.0096 | 0.0213 | 0.0340 | 0.0216 | 1.71 |
| O a | 0.6239 | 0.8572 | 0.0805 | 0.0093 | 0.0100 | 0.0185 | 0.0126 | 0.99 |
| O a | 0.6226 | 0.9128 | 0.4279 | 0.0084 | 0.0094 | 0.0253 | 0.0144 | 1.13 |
| O a | 0.1376 | 0.5111 | 0.9983 | 0.0082 | 0.0133 | 0.0232 | 0.0149 | 1.18 |
| O a | 0.1343 | 0.5755 | 0.4471 | 0.0074 | 0.0094 | 0.0291 | 0.0153 | 1.21 |
| O a | 0.4182 | 0.1394 | 0.3947 | 0.0073 | 0.0099 | 0.0204 | 0.0125 | 0.99 |
| O a | 0.4261 | 0.1033 | 0.1145 | 0.0070 | 0.0126 | 0.0194 | 0.0130 | 1.03 |
| O a | 0.0732 | 0.8615 | 0.8806 | 0.0086 | 0.0099 | 0.0211 | 0.0132 | 1.04 |
| O a | 0.0803 | 0.8778 | 0.5934 | 0.0084 | 0.0110 | 0.0207 | 0.0134 | 1.06 |
| O a | 0.0439 | 0.0509 | 0.3518 | 0.0082 | 0.0118 | 0.0165 | 0.0122 | 0.96 |
| O a | 0.1289 | 0.1004 | 0.0630 | 0.0076 | 0.0143 | 0.0237 | 0.0152 | 1.20 |
| O a | 0.5600 | 0.4573 | 0.3731 | 0.0062 | 0.0124 | 0.0282 | 0.0156 | 1.23 |
| O a | 0.5287 | 0.4479 | 0.1281 | 0.0060 | 0.0117 | 0.0286 | 0.0154 | 1.22 |
| O a | 0.7733 | 0.8425 | 0.7498 | 0.0071 | 0.0094 | 0.0115 | 0.0093 | 0.74 |
| O a | 0.7173 | 0.1638 | 0.2563 | 0.0073 | 0.0095 | 0.0132 | 0.0100 | 0.79 |
| Zn a | 0.2644 | 0.2848 | 0.0704 | 0.0074 | 0.0093 | 0.0210 | 0.0126 | 0.99 |
| Zn a | 0.2648 | 0.3132 | 0.4322 | 0.0071 | 0.0095 | 0.0163 | 0.0110 | 0.87 |
| Zn a | 0.7708 | 0.2088 | 0.0829 | 0.0078 | 0.0091 | 0.0146 | 0.0105 | 0.83 |
| Zn a | 0.7610 | 0.2198 | 0.4314 | 0.0075 | 0.0093 | 0.0144 | 0.0104 | 0.82 |
| Zn a | 0.0386 | 0.2778 | 0.2634 | 0.0081 | 0.0094 | 0.0218 | 0.0131 | 1.03 |
| Zn a | 0.5305 | 0.2402 | 0.2505 | 0.0075 | 0.0088 | 0.0116 | 0.0093 | 0.73 |
| As a | 0.4590 | 0.9529 | 0.4645 | 0.0055 | 0.0078 | 0.0090 | 0.0074 | 0.58 |
| As a | 0.4668 | 0.9251 | 0.0343 | 0.0052 | 0.0075 | 0.0102 | 0.0076 | 0.60 |
| As a | 0.0203 | 0.0525 | 0.9410 | 0.0070 | 0.0077 | 0.0102 | 0.0083 | 0.65 |
| As a | 0.0326 | 0.0587 | 0.5181 | 0.0064 | 0.0072 | 0.0104 | 0.0080 | 0.63 |
| Ag a | 0.1572 | 0.4089 | 0.7493 | 0.0129 | 0.0178 | 0.0215 | 0.0174 | 1.37 |
| Ag a | 0.3405 | 0.5936 | 0.2532 | 0.0102 | 0.0207 | 0.0326 | 0.0212 | 1.67 |
| Ag a | 0.3632 | 0.1790 | 0.7422 | 0.0127 | 0.0157 | 0.1131 | 0.0472 | 3.72 |
| Ag a | 0.1754 | 0.8727 | 0.2243 | 0.0142 | 0.0215 | 0.0299 | 0.0219 | 1.73 |

| T (K) | Mean U of O | Mean U of Zn | Mean U of As | Mean U of Ag |
| --- | --- | --- | --- | --- |
| 0 | 0.0038 | 0.0020 | 0.0014 | 0.0027 |
| 100 | 0.0060 | 0.0042 | 0.0030 | 0.0093 |
| 200 | 0.0098 | 0.0076 | 0.0053 | 0.0180 |
| 300 | 0.0139 | 0.0111 | 0.0078 | 0.0269 |
| 400 | 0.0180 | 0.0147 | 0.0103 | 0.0358 |
| 600 | 0.0266 | 0.0220 | 0.0154 | 0.0536 |
| 900 | 0.0395 | 0.0329 | 0.0230 | 0.0804 |

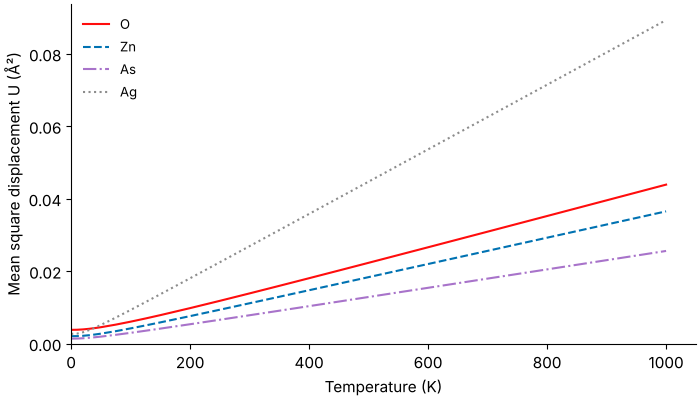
The harmonic mean square displacement along one direction in F2, averaged over directions and over each element's atoms. What remains at 0 K is zero-point motion.

#### The strongest X-ray line, worked through

For 1 2 2, d = 3.0112 Å, so 2θ = 29.64° and sin θ/λ = 0.1660 per Å. Each element's sum is over its atoms in the calculated cell of 64, and holds their phases and thermal factors.

| Element | f (electrons) | Sum, real part | Imaginary part |
| --- | --- | --- | --- |
| O | 6.20 | 2.648 | 1.557 |
| Zn | 25.52 | 0.018 | 0.920 |
| As | 27.61 | 0.214 | 4.560 |
| Ag | 40.20 | −0.697 | 4.163 |

Adding f times each sum gives |F| = 326.4 electrons. The line's strength is |F|² times the number of equivalent reflections, 4, times the Lorentz and polarisation factor (1 + cos²2θ)/(sin²θ·cos θ) = 27.7. Neutrons have the same form without the factor 1 + cos²2θ.

#### Lines

From 2θ = 3.1° to 70°, 333 distinct reflections reach 1% of the strongest for X-rays or for neutrons. These are the 150 strongest. Reflections that overlap are listed apart.

| h k l | d (Å) | 2θ (°) | Equivalents | X-ray F (electrons) | X-ray strength (strongest = 100) | Neutron F (fm) | Neutron strength (strongest = 100) |
| --- | --- | --- | --- | --- | --- | --- | --- |
| 0 1 1 | 6.3241 | 13.99 | 4 | 31.5 | 4.4 | 23.2 | 31.0 |
| 1 1 0 | 6.2034 | 14.27 | 4 | 59.3 | 15.1 | 10.3 | 5.9 |
| 1 1 1 | 5.3235 | 16.64 | 4 | 66.5 | 13.8 | 2.6 | 0.3 |
| 1 1 −1 | 5.3223 | 16.64 | 4 | 59.3 | 11.0 | 3.5 | 0.5 |
| 0 0 2 | 5.1825 | 17.10 | 2 | 52.8 | 4.1 | 44.5 | 38.6 |
| 2 0 0 | 4.9290 | 17.98 | 2 | 9.3 | 0.1 | 36.2 | 23.1 |
| 0 2 0 | 3.9910 | 22.26 | 2 | 109.3 | 10.3 | 21.4 | 5.4 |
| 2 1 −1 | 3.8872 | 22.86 | 4 | 89.8 | 13.1 | 14.8 | 4.8 |
| 1 2 0 | 3.6993 | 24.04 | 4 | 40.5 | 2.4 | 30.2 | 18.3 |
| 2 1 2 | 3.2606 | 27.33 | 4 | 88.7 | 8.8 | 37.1 | 21.7 |
| 0 1 3 | 3.1707 | 28.12 | 4 | 218.2 | 50.0 | 13.4 | 2.7 |
| 0 2 2 | 3.1620 | 28.20 | 4 | 136.3 | 19.4 | 43.4 | 27.9 |
| 2 2 0 | 3.1017 | 28.76 | 4 | 239.0 | 57.2 | 79.1 | 89.1 |
| 3 1 0 | 3.0386 | 29.37 | 4 | 200.2 | 38.4 | 85.4 | 100.0 |
| 1 1 3 | 3.0188 | 29.57 | 4 | 268.5 | 68.0 | 68.5 | 63.5 |
| 1 1 −3 | 3.0181 | 29.57 | 4 | 213.9 | 43.2 | 58.9 | 47.0 |
| 1 2 2 | 3.0112 | 29.64 | 4 | 326.4 | 100.0 | 70.1 | 66.2 |
| 1 2 −2 | 3.0107 | 29.65 | 4 | 301.8 | 85.5 | 74.0 | 73.7 |
| 2 2 1 | 2.9717 | 30.05 | 4 | 107.1 | 10.5 | 10.0 | 1.3 |
| 2 2 −1 | 2.9713 | 30.05 | 4 | 131.1 | 15.7 | 13.2 | 2.3 |
| 3 1 1 | 2.9161 | 30.63 | 4 | 261.5 | 59.8 | 34.4 | 15.0 |
| 3 1 −1 | 2.9156 | 30.64 | 4 | 203.0 | 36.0 | 21.2 | 5.7 |
| 2 0 3 | 2.8297 | 31.59 | 2 | 145.6 | 8.7 | 38.6 | 8.9 |
| 2 0 −3 | 2.8287 | 31.60 | 2 | 118.9 | 5.8 | 53.5 | 17.1 |
| 2 1 3 | 2.6671 | 33.57 | 4 | 295.8 | 62.8 | 23.9 | 6.1 |
| 2 1 −3 | 2.6662 | 33.59 | 4 | 351.8 | 88.7 | 42.8 | 19.5 |
| 2 2 2 | 2.6617 | 33.64 | 4 | 330.1 | 77.8 | 91.7 | 89.4 |
| 2 2 −2 | 2.6612 | 33.65 | 4 | 317.1 | 71.8 | 52.5 | 29.3 |
| 3 1 2 | 2.6217 | 34.17 | 4 | 105.6 | 7.7 | 34.9 | 12.6 |
| 3 1 −2 | 2.6208 | 34.18 | 4 | 188.1 | 24.4 | 49.6 | 25.3 |
| 0 0 4 | 2.5913 | 34.59 | 2 | 385.6 | 50.0 | 29.4 | 4.4 |
| 0 3 1 | 2.5771 | 34.78 | 4 | 314.2 | 65.6 | 20.9 | 4.4 |
| 3 2 0 | 2.5368 | 35.35 | 4 | 296.5 | 56.4 | 52.6 | 26.8 |
| 1 2 3 | 2.5252 | 35.52 | 4 | 68.4 | 3.0 | 45.5 | 19.9 |
| 1 2 −3 | 2.5248 | 35.53 | 4 | 62.6 | 2.5 | 36.6 | 12.9 |
| 1 3 1 | 2.4934 | 35.99 | 4 | 61.6 | 2.3 | 39.5 | 14.6 |
| 1 3 −1 | 2.4933 | 35.99 | 4 | 15.7 | 0.2 | 44.3 | 18.4 |
| 0 1 4 | 2.4646 | 36.42 | 4 | 47.1 | 1.3 | 32.7 | 9.8 |
| 3 2 1 | 2.4642 | 36.43 | 4 | 62.4 | 2.3 | 64.8 | 38.6 |
| 3 2 −1 | 2.4639 | 36.44 | 4 | 104.0 | 6.5 | 78.8 | 56.9 |
| 1 1 4 | 2.3913 | 37.58 | 4 | 100.9 | 5.7 | 42.2 | 15.5 |
| 1 1 −4 | 2.3908 | 37.59 | 4 | 57.8 | 1.9 | 68.9 | 41.2 |
| 4 1 0 | 2.3548 | 38.19 | 4 | 154.3 | 12.9 | 11.3 | 1.1 |
| 2 3 0 | 2.3413 | 38.42 | 4 | 113.8 | 6.9 | 33.0 | 9.1 |
| 2 2 3 | 2.3084 | 38.99 | 4 | 206.9 | 22.1 | 67.6 | 37.0 |
| 2 2 −3 | 2.3078 | 39.00 | 4 | 143.3 | 10.6 | 73.2 | 43.5 |
| 1 3 −2 | 2.3014 | 39.11 | 4 | 153.6 | 12.1 | 26.9 | 5.8 |
| 4 1 1 | 2.2965 | 39.20 | 4 | 263.0 | 35.3 | 72.9 | 42.7 |
| 4 1 −1 | 2.2961 | 39.20 | 4 | 234.9 | 28.2 | 62.1 | 31.0 |
| 2 0 4 | 2.2940 | 39.24 | 2 | 64.5 | 1.1 | 50.9 | 10.4 |
| 2 3 1 | 2.2839 | 39.42 | 4 | 67.9 | 2.3 | 47.5 | 18.0 |
| 3 1 −3 | 2.2813 | 39.47 | 4 | 118.4 | 7.0 | 34.6 | 9.5 |
| 3 2 2 | 2.2787 | 39.52 | 4 | 172.4 | 14.9 | 56.6 | 25.4 |
| 3 2 −2 | 2.2782 | 39.52 | 4 | 182.7 | 16.7 | 62.6 | 31.0 |
| 4 0 2 | 2.2260 | 40.49 | 2 | 288.3 | 19.8 | 8.2 | 0.3 |
| 4 0 −2 | 2.2253 | 40.50 | 2 | 204.6 | 9.9 | 41.9 | 6.7 |
| 2 1 4 | 2.2047 | 40.90 | 4 | 61.7 | 1.8 | 37.9 | 10.7 |
| 4 1 2 | 2.1442 | 42.11 | 4 | 28.7 | 0.4 | 34.3 | 8.3 |
| 4 1 −2 | 2.1436 | 42.12 | 4 | 71.1 | 2.2 | 39.3 | 10.9 |
| 2 3 −2 | 2.1335 | 42.33 | 4 | 59.6 | 1.5 | 37.1 | 9.6 |
| 1 2 4 | 2.1225 | 42.56 | 4 | 125.7 | 6.7 | 36.2 | 9.1 |
| 0 3 3 | 2.1080 | 42.87 | 4 | 79.4 | 2.6 | 48.9 | 16.4 |
| 3 3 0 | 2.0678 | 43.74 | 4 | 106.7 | 4.5 | 57.7 | 22.0 |
| 1 3 −3 | 2.0613 | 43.89 | 4 | 27.4 | 0.3 | 37.5 | 9.3 |
| 3 2 3 | 2.0451 | 44.25 | 4 | 110.0 | 4.7 | 65.6 | 27.9 |
| 3 2 −3 | 2.0445 | 44.27 | 4 | 72.3 | 2.0 | 55.8 | 20.2 |
| 3 3 1 | 2.0279 | 44.65 | 4 | 148.1 | 8.4 | 32.2 | 6.6 |
| 2 2 −4 | 1.9884 | 45.59 | 4 | 98.9 | 3.6 | 44.9 | 12.4 |
| 3 1 4 | 1.9720 | 45.99 | 4 | 33.5 | 0.4 | 51.7 | 16.2 |
| 1 1 5 | 1.9663 | 46.13 | 4 | 66.4 | 1.6 | 58.3 | 20.5 |
| 1 1 −5 | 1.9660 | 46.13 | 4 | 126.5 | 5.7 | 61.7 | 23.0 |
| 1 4 0 | 1.9558 | 46.39 | 4 | 203.4 | 14.5 | 74.5 | 33.1 |
| 2 3 3 | 1.9384 | 46.83 | 4 | 51.0 | 0.9 | 48.5 | 13.8 |
| 1 4 1 | 1.9219 | 47.26 | 4 | 247.0 | 20.5 | 92.9 | 49.9 |
| 1 4 −1 | 1.9219 | 47.26 | 4 | 196.6 | 13.0 | 57.0 | 18.8 |
| 5 1 0 | 1.9141 | 47.46 | 4 | 187.9 | 11.7 | 90.2 | 46.7 |
| 0 4 2 | 1.8622 | 48.87 | 4 | 164.3 | 8.4 | 42.4 | 9.8 |
| 1 4 2 | 1.8299 | 49.79 | 4 | 144.6 | 6.2 | 55.3 | 16.2 |
| 3 2 4 | 1.8130 | 50.29 | 4 | 268.9 | 21.1 | 58.1 | 17.6 |
| 3 2 −4 | 1.8125 | 50.30 | 4 | 219.0 | 14.0 | 48.5 | 12.3 |
| 5 1 2 | 1.7957 | 50.80 | 4 | 63.3 | 1.1 | 42.2 | 9.1 |
| 5 1 −2 | 1.7953 | 50.82 | 4 | 85.5 | 2.1 | 51.7 | 13.7 |
| 3 3 −3 | 1.7741 | 51.47 | 4 | 134.6 | 5.0 | 41.3 | 8.5 |
| 2 4 2 | 1.7421 | 52.48 | 4 | 156.9 | 6.5 | 46.3 | 10.4 |
| 2 4 −2 | 1.7420 | 52.49 | 4 | 213.8 | 12.1 | 77.9 | 29.5 |
| 2 3 −4 | 1.7371 | 52.65 | 4 | 155.6 | 6.4 | 46.7 | 10.6 |
| 0 0 6 | 1.7275 | 52.96 | 2 | 442.5 | 25.4 | 160.0 | 61.3 |
| 3 1 5 | 1.7127 | 53.46 | 4 | 295.9 | 22.2 | 68.0 | 21.8 |
| 3 1 −5 | 1.7122 | 53.47 | 4 | 228.1 | 13.2 | 43.4 | 8.9 |
| 4 3 −2 | 1.7070 | 53.65 | 4 | 199.8 | 10.0 | 60.6 | 17.2 |
| 3 4 0 | 1.7056 | 53.70 | 4 | 249.4 | 15.6 | 71.9 | 24.2 |
| 1 4 −3 | 1.7020 | 53.82 | 4 | 62.5 | 1.0 | 46.8 | 10.2 |
| 1 0 −6 | 1.7015 | 53.84 | 2 | 107.7 | 1.4 | 63.6 | 9.4 |
| 5 2 2 | 1.6732 | 54.82 | 4 | 138.6 | 4.6 | 44.9 | 9.1 |
| 1 1 6 | 1.6643 | 55.14 | 4 | 116.1 | 3.2 | 46.3 | 9.6 |
| 0 3 5 | 1.6353 | 56.21 | 4 | 407.1 | 37.5 | 122.0 | 64.8 |
| 2 0 −6 | 1.6301 | 56.40 | 2 | 222.2 | 5.5 | 84.0 | 15.3 |
| 3 4 2 | 1.6202 | 56.77 | 4 | 98.2 | 2.1 | 54.4 | 12.7 |
| 1 3 5 | 1.6133 | 57.04 | 4 | 157.8 | 5.4 | 66.0 | 18.5 |
| 4 3 3 | 1.6021 | 57.48 | 4 | 214.5 | 9.9 | 55.5 | 12.9 |
| 4 3 −3 | 1.6018 | 57.49 | 4 | 159.2 | 5.5 | 59.5 | 14.9 |
| 6 1 1 | 1.5903 | 57.94 | 4 | 186.0 | 7.3 | 80.2 | 26.7 |
| 6 1 −1 | 1.5901 | 57.95 | 4 | 158.2 | 5.3 | 70.2 | 20.5 |
| 0 2 6 | 1.5854 | 58.14 | 4 | 217.6 | 9.9 | 95.8 | 37.9 |
| 5 3 0 | 1.5841 | 58.19 | 4 | 243.5 | 12.4 | 93.9 | 36.4 |
| 1 2 −6 | 1.5652 | 58.96 | 4 | 129.1 | 3.4 | 46.5 | 8.7 |
| 1 5 1 | 1.5580 | 59.26 | 4 | 106.2 | 2.3 | 51.0 | 10.4 |
| 4 1 5 | 1.5563 | 59.34 | 4 | 226.8 | 10.3 | 88.3 | 31.2 |
| 4 1 −5 | 1.5557 | 59.36 | 4 | 231.9 | 10.8 | 97.7 | 38.2 |
| 2 3 5 | 1.5522 | 59.51 | 4 | 121.3 | 2.9 | 74.5 | 22.1 |
| 4 4 0 | 1.5509 | 59.56 | 4 | 198.3 | 7.8 | 60.5 | 14.6 |
| 6 1 2 | 1.5370 | 60.15 | 4 | 105.2 | 2.1 | 46.6 | 8.5 |
| 4 4 1 | 1.5338 | 60.29 | 4 | 106.4 | 2.2 | 72.4 | 20.5 |
| 4 4 −1 | 1.5337 | 60.30 | 4 | 89.5 | 1.5 | 62.0 | 15.0 |
| 2 5 0 | 1.5187 | 60.96 | 4 | 199.0 | 7.5 | 85.3 | 28.0 |
| 1 5 2 | 1.5077 | 61.45 | 4 | 163.4 | 4.9 | 56.8 | 12.3 |
| 2 4 4 | 1.5056 | 61.55 | 4 | 127.5 | 3.0 | 63.0 | 15.0 |
| 2 4 −4 | 1.5054 | 61.55 | 4 | 181.1 | 6.0 | 50.2 | 9.6 |
| 6 0 3 | 1.4840 | 62.54 | 2 | 264.6 | 6.2 | 100.9 | 18.8 |
| 6 0 −3 | 1.4835 | 62.56 | 2 | 269.8 | 6.5 | 108.9 | 21.9 |
| 4 2 5 | 1.4745 | 62.99 | 4 | 118.6 | 2.5 | 48.5 | 8.6 |
| 4 2 −5 | 1.4740 | 63.01 | 4 | 153.5 | 4.1 | 83.2 | 25.3 |
| 3 3 5 | 1.4642 | 63.48 | 4 | 33.2 | 0.2 | 48.0 | 8.3 |
| 5 2 −4 | 1.4600 | 63.69 | 4 | 93.9 | 1.5 | 58.4 | 12.3 |
| 6 1 3 | 1.4590 | 63.74 | 4 | 80.5 | 1.1 | 58.6 | 12.4 |
| 6 1 −3 | 1.4586 | 63.76 | 4 | 91.9 | 1.4 | 66.7 | 16.0 |
| 0 1 7 | 1.4559 | 63.89 | 4 | 49.3 | 0.4 | 70.4 | 17.8 |
| 1 1 7 | 1.4403 | 64.66 | 4 | 221.3 | 8.1 | 62.9 | 14.0 |
| 5 3 3 | 1.4401 | 64.67 | 4 | 134.5 | 3.0 | 62.4 | 13.7 |
| 5 3 −3 | 1.4398 | 64.69 | 4 | 64.6 | 0.7 | 72.0 | 18.3 |
| 1 5 −3 | 1.4337 | 65.00 | 4 | 99.9 | 1.6 | 51.4 | 9.3 |
| 1 4 5 | 1.4227 | 65.56 | 4 | 238.9 | 9.2 | 93.5 | 30.2 |
| 1 4 −5 | 1.4225 | 65.57 | 4 | 139.3 | 3.1 | 57.4 | 11.4 |
| 6 3 0 | 1.3979 | 66.88 | 4 | 86.0 | 1.1 | 68.5 | 15.8 |
| 2 1 7 | 1.3964 | 66.96 | 4 | 119.8 | 2.2 | 50.5 | 8.6 |
| 2 1 −7 | 1.3961 | 66.97 | 4 | 176.1 | 4.8 | 62.0 | 12.9 |
| 4 1 −6 | 1.3926 | 67.16 | 4 | 36.1 | 0.2 | 57.4 | 11.0 |
| 2 5 3 | 1.3904 | 67.29 | 4 | 165.9 | 4.2 | 63.0 | 13.2 |
| 2 5 −3 | 1.3903 | 67.29 | 4 | 127.2 | 2.5 | 64.6 | 13.9 |
| 6 0 4 | 1.3878 | 67.43 | 2 | 230.1 | 4.0 | 74.0 | 9.1 |
| 6 0 −4 | 1.3873 | 67.45 | 2 | 205.3 | 3.2 | 74.0 | 9.1 |
| 7 1 0 | 1.3869 | 67.48 | 4 | 168.4 | 4.3 | 86.1 | 24.6 |
| 6 3 1 | 1.3855 | 67.56 | 4 | 139.0 | 2.9 | 64.6 | 13.9 |
| 2 4 5 | 1.3802 | 67.85 | 4 | 59.7 | 0.5 | 59.8 | 11.8 |
| 6 1 4 | 1.3673 | 68.58 | 4 | 144.9 | 3.1 | 69.5 | 15.7 |
| 4 3 −5 | 1.3624 | 68.86 | 4 | 149.6 | 3.2 | 61.0 | 12.0 |
| 6 3 2 | 1.3498 | 69.59 | 4 | 237.2 | 8.0 | 92.2 | 27.1 |
| 6 3 −2 | 1.3496 | 69.61 | 4 | 267.3 | 10.1 | 86.8 | 24.0 |
| 5 2 5 | 1.3453 | 69.86 | 4 | 145.4 | 3.0 | 88.0 | 24.5 |
| 5 2 −5 | 1.3448 | 69.89 | 4 | 217.5 | 6.7 | 88.3 | 24.7 |

### Limits

As a test, six supercells were drawn from the harmonic phonons' own distribution of displacements, with zero-point motion. This is the rms force that the harmonic constants miss in them, as a share of the whole, at the first of 100, 300 and 600 K where it passes 40%. The test's supercell is smaller than the phonons', and has harmonic constants of its own. A large share need not shift an element's mean frequency much.

| T (K) | All atoms of F2 | O | Zn | As | Ag |
| --- | --- | --- | --- | --- | --- |
| 300 | 26% | 26% | 31% | 21% | 56% |

Texture, absorption, anomalous scattering and diffuse scattering are left out. The peaks' angles have no error bar, since the learned potential's relaxed structure is too far from DFT's for their lines to be compared. Each ordering is periodic, so lines that come only from its order would be weaker, broader or absent in a disordered sample. For these phonons DFT's structure of F2 was relaxed afresh in the learned potential, which changed it by 1.8% in volume and up to 0.41 Å in an atom's place. Only the thermal motion and expansion come from the result, which can differ from the search's structure too. For Ag in F2 56% of the rms force isn't harmonic at 300 K, so that element's motion is rough from there. No separate long-range electric term is added to the phonons, so the splitting of longitudinal from transverse optical modes is missing at Γ and rough near it.

## Optical properties of Zn3Ag2As2O9 in polymorph F2

Values are for ordering F2-1 (P21) alone. It stands for 100% of this polymorph's weight at 300 K, which includes any orderings that have no DFT of their own.

#### Set-up

The cell has 64 atoms, and these vectors in Å, which fix the axes x, y and z and all fractional coordinates: a₁ = (0.0000, -7.9239, 0.0000); a₂ = (-9.8666, 0.0000, -0.0001); a₃ = (0.0430, 0.0000, -10.3201). The ground state is that of r²SCAN+rVV10 in VASP, at 600 eV on a 2×2×2 mesh, with 632 valence electrons.

```
       N       E                     dE             d eps       ncg     rms          rms(c)
DAV:   1    -0.655588855235E+03   -0.65559E+03   -0.14791E+01 10040   0.248E+01    0.366E+00
DAV:   2    -0.655485695342E+03    0.10316E+00   -0.17381E+00  9104   0.212E+01    0.174E+00
DAV:   3    -0.655487120033E+03   -0.14247E-02   -0.24832E-01 11136   0.725E+00    0.833E-01
DAV:   4    -0.655486179022E+03    0.94101E-03   -0.43909E-02  9472   0.277E+00    0.248E-01
DAV:   5    -0.655486714746E+03   -0.53572E-03   -0.13396E-02  9360   0.919E-01    0.914E-02
DAV:   6    -0.655486871727E+03   -0.15698E-03   -0.27500E-03  8416   0.926E-01    0.372E-02
DAV:   7    -0.655486902377E+03   -0.30650E-04   -0.48659E-04  8192   0.288E-01    0.190E-02
DAV:   8    -0.655486893129E+03    0.92479E-05   -0.20168E-04  7088   0.183E-01    0.109E-02
DAV:   9    -0.655486896243E+03   -0.31143E-05   -0.55054E-05  5008   0.692E-02
   1 F= -.65548690E+03 E0= -.65548690E+03  d E =-.460673E-31
```

Its density was then held while many empty bands were found on other meshes. ε₂ is the sum of the squared dipoles of all the vertical transitions at each energy, broadened by Gaussians of 0.1 eV, since tetrahedra need too much memory in so large a cell. This treats electrons and holes as independent, so it has no excitons, no local fields and no transitions that need a phonon. These are the optical run's main settings.

```
ENCUT = 600
NBANDS = 546
ISMEAR = 0
SIGMA = 0.1
METAGGA = R2SCAN
LUSE_VDW = True
BPARAM = 11.95
CPARAM = 0.0093
ICHARG = 11
LOPTICS = True
OMEGAMAX = 120
NEDOS = 12001
CSHIFT = 1e-06
```

#### Convergence

Both meshes are moved off Γ by half a step, along each axis that has more than one point. A point that lies right on a light band's edge gives that edge too much weight, and here the edge is at Γ.

On the 2×2×2 mesh VASP's real part begins with the static tensor:

```
  frequency dependent      REAL DIELECTRIC FUNCTION (independent particle, no local field effects) density-density
     E(ev)        X           Y           Z
    0.000000    3.955493    3.833823    3.963766
```

On the 3×3×3 mesh VASP's real part begins with the static tensor:

```
  frequency dependent      REAL DIELECTRIC FUNCTION (independent particle, no local field effects) density-density
     E(ev)        X           Y           Z
    0.000000    3.970955    3.893252    3.981814
```

| Mesh | Distinct points | Bands | Complete to (eV) | Least direct gap (eV) | ε₁(0) along x | Along y | Along z | Mean |
| --- | --- | --- | --- | --- | --- | --- | --- | --- |
| 2×2×2 | 2 | 560 | 25.2 | 1.998 | 3.955 | 3.833 | 3.963 | 3.917 |
| 3×3×3 | 10 | 560 | 25.1 | 1.559 | 3.970 | 3.893 | 3.981 | 3.948 |

A run is complete up to its top band's lowest level, measured from the valence top. VASP rounds the number of bands up to suit its processors, so two meshes can have unlike numbers. The finer mesh is the one used from here on. As a check, the static limit was also summed directly from the dipoles at the mesh's points, as ε = 1 + (8π e²/V) Σ w r²/ΔE, where r² is the squared dipole as a mean over x, y and z, with e² = 14.400 eV Å, V = 806.84 Å³ and w each point's weight with its spins. That gives 3.948, against 3.949 from VASP. Up to 23 eV, where both runs are complete, this sum is 3.829 on the coarser mesh and 3.860 on the finer. The table shows how this sum and the oscillator strengths build up with the transitions' energy.

| Up to (eV) | ε₁(0) so far | Electrons' worth of strength |
| --- | --- | --- |
| 2 | 1.025 | 0.05 |
| 3 | 1.167 | 0.60 |
| 4 | 1.379 | 2.13 |
| 5 | 1.614 | 4.93 |
| 6 | 1.844 | 9.02 |
| 7 | 2.075 | 14.74 |
| 8 | 2.317 | 22.72 |
| 9 | 2.549 | 32.53 |
| 10 | 2.765 | 43.95 |
| 12 | 3.142 | 70.58 |
| 14 | 3.418 | 97.62 |
| 16 | 3.586 | 119.62 |
| 18 | 3.700 | 138.77 |
| 20 | 3.780 | 155.53 |
| 22 | 3.837 | 170.21 |
| 24 | 3.880 | 183.24 |
| 26 | 3.912 | 195.10 |
| 28 | 3.930 | 202.59 |
| 30 | 3.938 | 206.53 |
| all | 3.948 | 219.15 |

A complete set of bands would give about the cell's 632 electrons, so 413 are missing, all in transitions above 25.1 eV. One electron's strength at the energy ΔE adds (4π e² ħ²/mV)/ΔE² = 1.71 eV²/ΔE² to the static permittivity. So the permittivity here is too low, by at most 413 × 1.71/25.1² = 1.12, and by less as far as those transitions lie higher.

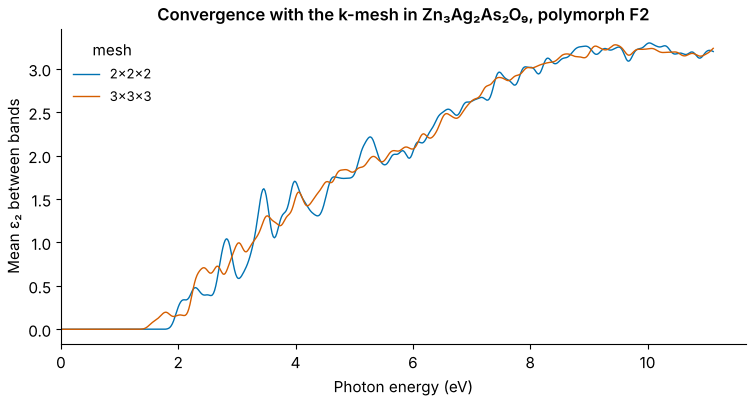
The mean ε₂ of transitions between bands on each k-mesh, as calculated, with no shift and no further smoothing.

#### The gap

The band edges were sought on the finer mesh and in a further run at the held density, at Γ and at the band edges' own points. These are VASP's levels in eV round the gap, where the edges and the least direct gap lie.

```
 k-point     2 :       0.0000    0.0000    0.3333
  band No.  band energies     occupation
    315       3.0124      2.00000
    316       3.2319      2.00000
    317       4.7783      0.00000
    318       5.7605      0.00000
 k-point     3 :       0.0000    0.0000    0.0000
  band No.  band energies     occupation
    315       3.0356      2.00000
    316       3.1739      2.00000
    317       4.3069      0.00000
    318       6.7299      0.00000
```

So r²SCAN+rVV10 has the valence top at (0, 0, 0.333) and the conduction bottom at Γ, and its gap is 4.3069 − 3.2319 = 1.075 eV. The least direct gap is 1.133 eV, at Γ.

A semilocal functional tends to make gaps too narrow, so the levels were calculated again in the hybrid HSE06. A gap needs fewer k-points than a spectrum does. It was run at 500 eV on a 2×2×2 mesh, with the band edges' own points added at no weight where the mesh lacks them. r²SCAN was run first with the same settings and no rVV10, to give the starting orbitals and a gap to compare with.

```
 k-point     5 :       0.0000    0.0000    0.5000
  band No.  band energies     occupation
    315       3.0255      2.00000
    316       3.2609      2.00000
    317       5.2464      0.00000
    318       5.3498      0.00000
 k-point     1 :       0.0000    0.0000    0.0000
  band No.  band energies     occupation
    315       3.0517      2.00000
    316       3.1899      2.00000
    317       4.3671      0.00000
    318       6.7809      0.00000
```

Its gap is 4.3671 − 3.2609 = 1.106 eV, and its least direct gap among these few points 1.177 eV. The hybrid then took these settings and cycles.

```
ENCUT = 500
NBANDS = 340
GGA = PE
LHFCALC = True
HFSCREEN = 0.20787
PRECFOCK = Fast
```

```
       N       E                     dE             d eps       ncg     rms          rms(c)
DAV:   1    -0.381025560313E+03   -0.38103E+03   -0.11433E+01 10440   0.548E+01    0.588E+00
DAV:   2    -0.381381795710E+03   -0.35624E+00   -0.33555E+00  9860   0.751E+00    0.448E+00
DAV:   3    -0.381376178713E+03    0.56170E-02   -0.18305E-01 11020   0.367E+00    0.328E+00
DAV:   4    -0.381364421572E+03    0.11757E-01   -0.40401E-02  9340   0.216E+00    0.236E+00
DAV:   5    -0.381358972360E+03    0.54492E-02   -0.72536E-03  5400   0.854E-01    0.172E+00
DAV:   6    -0.381356151018E+03    0.28213E-02   -0.65393E-03  5620   0.367E-01    0.124E+00
DAV:   7    -0.381354450170E+03    0.17008E-02   -0.15184E-03  3880   0.225E-01    0.911E-01
DAV:   8    -0.381353460821E+03    0.98935E-03   -0.86920E-04  3640   0.192E-01    0.661E-01
DAV:   9    -0.381352956110E+03    0.50471E-03   -0.91867E-04  3600   0.167E-01
   1 F= -.38135296E+03 E0= -.38135296E+03  d E =-.621992E-27
```

These are its levels at every point that was run.

```
 k-point     1 :       0.0000    0.0000    0.0000
  band No.  band energies     occupation
    315       2.1936      2.00000
    316       2.3500      2.00000
    317       4.7542      0.00000
    318       7.2419      0.00000
 k-point     2 :       0.5000    0.0000    0.0000
  band No.  band energies     occupation
    315       2.2958      2.00000
    316       2.2958      2.00000
    317       6.1098      0.00000
    318       6.1098      0.00000
 k-point     3 :       0.0000    0.5000    0.0000
  band No.  band energies     occupation
    315       2.2605      2.00000
    316       2.2777      2.00000
    317       5.5982      0.00000
    318       5.8338      0.00000
 k-point     4 :       0.5000    0.5000    0.0000
  band No.  band energies     occupation
    315       2.2780      2.00000
    316       2.2780      2.00000
    317       6.5981      0.00000
    318       6.5981      0.00000
 k-point     5 :       0.0000    0.0000    0.5000
  band No.  band energies     occupation
    315       2.1703      2.00000
    316       2.4246      2.00000
    317       5.6345      0.00000
    318       5.7389      0.00000
 k-point     6 :       0.5000    0.0000    0.5000
  band No.  band energies     occupation
    315       2.3028      2.00000
    316       2.3028      2.00000
    317       6.5980      0.00000
    318       6.5980      0.00000
 k-point     7 :       0.0000    0.5000    0.5000
  band No.  band energies     occupation
    315       2.2394      2.00000
    316       2.3917      2.00000
    317       6.2551      0.00000
    318       6.3490      0.00000
 k-point     8 :       0.5000    0.5000    0.5000
  band No.  band energies     occupation
    315       2.3078      2.00000
    316       2.3078      2.00000
    317       6.9602      0.00000
    318       6.9602      0.00000
 k-point     9 :       0.0000    0.0000    0.3333
  band No.  band energies     occupation
    315       2.1735      2.00000
    316       2.4104      2.00000
    317       5.2139      0.00000
    318       6.2251      0.00000
```

The valence top lies at (0, 0, 0.5) and the conduction bottom at Γ, so the gap is 4.7542 − 2.4246 = 2.330 eV. Among these points the least direct gap is 2.404 eV, at Γ. At the same settings the hybrid thus changes the gap by +1.223 eV. Those settings, with no rVV10, a lower cutoff and fewer points, take the gap from r²SCAN+rVV10's 1.075 to 1.106 eV, which no error bar here covers. Against the gap of the spectrum's own bands, HSE06's lies 2.3296 − 1.0750 = 1.2546 eV higher. Moving all their empty levels up by that puts their least direct gap at 1.133 + 1.255 = 2.39 eV.

For an error bar both were run again on a 2×1×1 mesh. First r²SCAN, then HSE06:

```
 k-point     3 :       0.0000    0.0000    0.3333
  band No.  band energies     occupation
    315       3.0219      2.00000
    316       3.2371      2.00000
    317       4.8378      0.00000
    318       5.8174      0.00000
 k-point     1 :       0.0000    0.0000    0.0000
  band No.  band energies     occupation
    315       3.0462      2.00000
    316       3.1808      2.00000
    317       4.3685      0.00000
    318       6.7834      0.00000
```

```
 k-point     3 :       0.0000    0.0000    0.3333
  band No.  band energies     occupation
    315       2.1659      2.00000
    316       2.4033      2.00000
    317       5.2239      0.00000
    318       6.2318      0.00000
 k-point     1 :       0.0000    0.0000    0.0000
  band No.  band energies     occupation
    315       2.1869      2.00000
    316       2.3433      2.00000
    317       4.7700      0.00000
    318       7.2477      0.00000
```

Here the gaps are 4.3685 − 3.2371 = 1.131 eV and 4.7700 − 2.4033 = 2.367 eV, so the hybrid's change is +1.235 eV. HSE06's gaps on the two meshes differ by |2.3296 − 2.3667| = 0.0371 eV.

Heavy atoms' orbitals make up part of the band edges, so r²SCAN was also run with spinors and spin–orbit coupling, self-consistently on a 2×2×1 mesh with the band edges' own points added. These are the edges without the coupling, and then with it, where each level holds one electron.

```
 k-point     5 :       0.0000    0.0000    0.3333
  band No.  band energies     occupation
    315       3.0245      2.00000
    316       3.2419      2.00000
    317       4.8369      0.00000
    318       5.8163      0.00000
 k-point     1 :       0.0000    0.0000    0.0000
  band No.  band energies     occupation
    315       3.0478      2.00000
    316       3.1856      2.00000
    317       4.3680      0.00000
    318       6.7818      0.00000
```

```
 k-point     5 :       0.0000    0.0000    0.3333
  band No.  band energies     occupation
    629       3.0503      1.00000
    630       3.0635      1.00000
    631       3.2699      1.00000
    632       3.2737      1.00000
    633       4.8366      0.00000
    634       4.8378      0.00000
    635       5.8155      0.00000
    636       5.8165      0.00000
 k-point     1 :       0.0000    0.0000    0.0000
  band No.  band energies     occupation
    629       3.0904      1.00000
    630       3.0904      1.00000
    631       3.2165      1.00000
    632       3.2165      1.00000
    633       4.3689      0.00000
    634       4.3689      0.00000
    635       6.7807      0.00000
    636       6.7807      0.00000
```

The gap goes from 4.3680 − 3.2419 = 1.126 eV to 4.3689 − 3.2737 = 1.095 eV, a change of -0.031 eV. Added to HSE06's gap, that gives 2.30 eV. The spectrum below leaves the coupling out.

#### Which transitions are allowed

A transition's oscillator strength along an axis is f = ΔE |r|² / (ħ²/2m), with r the dipole between its two states, read from VASP's file WAVEDER. It is added up over degenerate levels, for one spin. ħ²/2m is 3.810 eV Å². Here and below, physical constants are CODATA's. V1 is the highest filled band and C1 the lowest empty one. Here a transition counts as allowed if f reaches 0.05 along some axis, as forbidden if it stays under 0.001, and as weak in between. These are the lowest at the points of the further run, among those from at most the 11 highest filled bands to at most the 7 lowest empty ones, with r²SCAN+rVV10's own energies.

At (0.167, 0.167, 0.167):

| ΔE (eV) | From | To | r² along x, y, z (Å²) | f along x | f along y | f along z | Kind |
| --- | --- | --- | --- | --- | --- | --- | --- |
| 1.559 | V1 (Ag d 57% and O p 35%) | C1 (O s 28%, O p 22%, Zn s 19% and Ag s 11%) | 0.0352, 0.0336, 0.0501 | 0.0144 | 0.0138 | 0.0205 | weak |
| 1.687 | V2 (Ag d 58% and O p 35%) | C1 (O s 28%, O p 22%, Zn s 19% and Ag s 11%) | 0.0688, 0.0020, 0.0657 | 0.0305 | 0.0009 | 0.0291 | weak |
| 1.752 | V3 (Ag d 60% and O p 33%) | C1 (O s 28%, O p 22%, Zn s 19% and Ag s 11%) | 0.0401, 0.0027, 0.0011 | 0.0185 | 0.0013 | 0.0005 | weak |
| 1.804 | V4 (Ag d 60% and O p 34%) | C1 (O s 28%, O p 22%, Zn s 19% and Ag s 11%) | 0.0158, 0.0167, 0.0379 | 0.0075 | 0.0079 | 0.0179 | weak |
| 1.826 | V5 (Ag d 59% and O p 34%) | C1 (O s 28%, O p 22%, Zn s 19% and Ag s 11%) | 0.0217, 0.0400, 0.0300 | 0.0104 | 0.0192 | 0.0144 | weak |
| 1.918 | V6 (Ag d 63% and O p 30%) | C1 (O s 28%, O p 22%, Zn s 19% and Ag s 11%) | 0.0123, 0.0381, 0.0049 | 0.0062 | 0.0192 | 0.0024 | weak |
| 1.955 | V7 (Ag d 62% and O p 31%) | C1 (O s 28%, O p 22%, Zn s 19% and Ag s 11%) | 0.0093, 0.0057, 0.0064 | 0.0048 | 0.0029 | 0.0033 | weak |
| 2.029 | V8 (Ag d 61% and O p 33%) | C1 (O s 28%, O p 22%, Zn s 19% and Ag s 11%) | 0.0366, 0.0478, 0.0238 | 0.0195 | 0.0255 | 0.0127 | weak |
| 2.077 | V9 (Ag d 65% and O p 28%) | C1 (O s 28%, O p 22%, Zn s 19% and Ag s 11%) | 0.0019, 0.0054, 0.0806 | 0.0011 | 0.0030 | 0.0440 | weak |
| 2.157 | V10 (Ag d 59% and O p 34%) | C1 (O s 28%, O p 22%, Zn s 19% and Ag s 11%) | 0.0179, 0.0027, 0.0230 | 0.0101 | 0.0015 | 0.0130 | weak |
| 2.254 | V11 (Ag d 61% and O p 30%) | C1 (O s 28%, O p 22%, Zn s 19% and Ag s 11%) | 0.0612, 0.0569, 0.0853 | 0.0362 | 0.0336 | 0.0505 | allowed |
| 3.226 | V1 (Ag d 57% and O p 35%) | C2 (O p 41%, O s 18% and Ag s 12%) | 0.0051, 0.0480, 0.0075 | 0.0043 | 0.0406 | 0.0063 | weak |

At (0, 0, 0.333):

| ΔE (eV) | From | To | r² along x, y, z (Å²) | f along x | f along y | f along z | Kind |
| --- | --- | --- | --- | --- | --- | --- | --- |
| 1.546 | V1 (Ag d 57% and O p 36%) | C1 (O s 28%, O p 23%, Zn s 18% and Ag s 11%) | 0.0083, 0.0027, 0.0487 | 0.0034 | 0.0011 | 0.0198 | weak |
| 1.766 | V2 (Ag d 58% and O p 35%) | C1 (O s 28%, O p 23%, Zn s 18% and Ag s 11%) | 0.0310, 0.0271, 0.0397 | 0.0144 | 0.0126 | 0.0184 | weak |
| 1.833 | V3 (Ag d 60% and O p 34%) | C1 (O s 28%, O p 23%, Zn s 18% and Ag s 11%) | 0.0735, 0.1795, 0.0023 | 0.0354 | 0.0864 | 0.0011 | allowed |
| 1.842 | V4 (Ag d 61% and O p 32%) | C1 (O s 28%, O p 23%, Zn s 18% and Ag s 11%) | 0.0159, 0.0262, 0.0136 | 0.0077 | 0.0127 | 0.0066 | weak |
| 1.892 | V5 (Ag d 61% and O p 33%) | C1 (O s 28%, O p 23%, Zn s 18% and Ag s 11%) | 0.0005, 0.0002, 0.0242 | 0.0003 | 0.0001 | 0.0120 | weak |
| 1.938 | V6 (Ag d 62% and O p 31%) | C1 (O s 28%, O p 23%, Zn s 18% and Ag s 11%) | 0.0240, 0.0001, 0.0057 | 0.0122 | 0.0001 | 0.0029 | weak |
| 1.962 | V7 (Ag d 64% and O p 29%) | C1 (O s 28%, O p 23%, Zn s 18% and Ag s 11%) | 0.0269, 0.0148, 0.0019 | 0.0138 | 0.0076 | 0.0010 | weak |
| 2.075 | V8 (Ag d 66% and O p 27%) | C1 (O s 28%, O p 23%, Zn s 18% and Ag s 11%) | 0.0005, 0.1410, 0.0015 | 0.0003 | 0.0768 | 0.0008 | allowed |
| 2.108 | V9 (Ag d 60% and O p 33%) | C1 (O s 28%, O p 23%, Zn s 18% and Ag s 11%) | 0.0057, 0.0480, 0.0093 | 0.0031 | 0.0265 | 0.0052 | weak |
| 2.236 | V10 (Ag d 57% and O p 35%) | C1 (O s 28%, O p 23%, Zn s 18% and Ag s 11%) | 0.0951, 0.0031, 0.0043 | 0.0558 | 0.0018 | 0.0025 | allowed |
| 2.275 | V11 (Ag d 63% and O p 31%) | C1 (O s 28%, O p 23%, Zn s 18% and Ag s 11%) | 0.0505, 0.0390, 0.0011 | 0.0301 | 0.0233 | 0.0006 | weak |
| 2.529 | V1 (Ag d 57% and O p 36%) | C2 (O p 36%, O s 22% and Zn s 12%) | 0.0002, 0.0267, 0.0040 | 0.0001 | 0.0177 | 0.0027 | weak |

At Γ:

| ΔE (eV) | From | To | r² along x, y, z (Å²) | f along x | f along y | f along z | Kind |
| --- | --- | --- | --- | --- | --- | --- | --- |
| 1.133 | V1 (Ag d 58% and O p 35%) | C1 (O s 34%, Zn s 23%, Ag s 12% and As s 11%) | 0.0000, 0.1169, 0.0000 | 0.0000 | 0.0348 | 0.0000 | weak |
| 1.271 | V2 (Ag d 59% and O p 32%) | C1 (O s 34%, Zn s 23%, Ag s 12% and As s 11%) | 0.0735, 0.0000, 0.0069 | 0.0245 | 0.0000 | 0.0023 | weak |
| 1.276 | V3 (Ag d 59% and O p 36%) | C1 (O s 34%, Zn s 23%, Ag s 12% and As s 11%) | 0.0000, 0.0004, 0.0000 | 0.0000 | 0.0001 | 0.0000 | forbidden |
| 1.340 | V4 (Ag d 63% and O p 32%) | C1 (O s 34%, Zn s 23%, Ag s 12% and As s 11%) | 0.0650, 0.0000, 0.0218 | 0.0229 | 0.0000 | 0.0077 | weak |
| 1.367 | V5 (Ag d 55% and O p 37%) | C1 (O s 34%, Zn s 23%, Ag s 12% and As s 11%) | 0.0000, 0.3097, 0.0000 | 0.0000 | 0.1111 | 0.0000 | allowed |
| 1.488 | V6 (Ag d 63% and O p 31%) | C1 (O s 34%, Zn s 23%, Ag s 12% and As s 11%) | 0.0000, 0.0623, 0.0000 | 0.0000 | 0.0243 | 0.0000 | weak |
| 1.537 | V7 (Ag d 59% and O p 37%) | C1 (O s 34%, Zn s 23%, Ag s 12% and As s 11%) | 0.0000, 0.1084, 0.0000 | 0.0000 | 0.0437 | 0.0000 | weak |
| 1.561 | V8 (Ag d 64% and O p 28%) | C1 (O s 34%, Zn s 23%, Ag s 12% and As s 11%) | 0.1122, 0.0000, 0.0030 | 0.0460 | 0.0000 | 0.0012 | weak |
| 1.681 | V9 (Ag d 68% and O p 25%) | C1 (O s 34%, Zn s 23%, Ag s 12% and As s 11%) | 0.0020, 0.0000, 0.0573 | 0.0009 | 0.0000 | 0.0253 | weak |
| 1.691 | V10 (Ag d 60% and O p 34%) | C1 (O s 34%, Zn s 23%, Ag s 12% and As s 11%) | 0.0000, 0.0008, 0.0000 | 0.0000 | 0.0003 | 0.0000 | forbidden |
| 1.828 | V11 (Ag d 63% and O p 30%) | C1 (O s 34%, Zn s 23%, Ag s 12% and As s 11%) | 0.0000, 0.4849, 0.0000 | 0.0000 | 0.2327 | 0.0000 | allowed |
| 3.556 | V1 (Ag d 58% and O p 35%) | C2 (O p 39%, O s 19% and As s 13%) | 0.0000, 0.0628, 0.0000 | 0.0000 | 0.0586 | 0.0000 | allowed |

The lowest transition, at Γ, goes from Ag d 58% and O p 35% to O s 34%, Zn s 23%, Ag s 12% and As s 11%. It is weak, with f = 0.035 along y. The lowest allowed one at the points listed lies 0.234 eV higher, at Γ.

#### The spectrum

These are rows of VASP's imaginary part, every 0.1 eV and then every 0.5, on the 3×3×3 mesh, from just under the gap, before any shift.

```
  frequency dependent IMAGINARY DIELECTRIC FUNCTION (independent particle, no local field effects) density-density
     E(ev)      X         Y         Z
    0.900000    0.000000    0.000000    0.000000
    1.000000    0.000000    0.000000    0.000000
    1.100000    0.000000    0.000000    0.000000
    1.200000    0.000000    0.000000    0.000000
    1.300000    0.000054    0.000053    0.000089
    1.400000    0.003644    0.003561    0.006236
    1.500000    0.036645    0.033477    0.062140
    1.600000    0.107096    0.058854    0.120039
    1.700000    0.210723    0.112064    0.139579
    1.800000    0.191591    0.235907    0.160605
    1.900000    0.142606    0.207067    0.112357
    2.000000    0.127468    0.188562    0.160534
    2.100000    0.095106    0.156013    0.232384
    2.200000    0.202579    0.298837    0.362732
    2.300000    0.451598    0.570008    0.727668
    2.400000    0.684131    0.702803    0.733051
    2.500000    0.787828    0.662619    0.543225
    2.600000    0.731145    0.737575    0.554477
    2.700000    0.605488    0.815742    0.710291
    2.800000    0.509852    0.665342    0.767505
    2.900000    0.726677    0.738676    0.962072
    3.000000    0.862230    0.955651    1.128622
    3.100000    0.745526    1.036563    0.981370
    3.200000    0.725741    1.037481    0.978763
    3.300000    0.964208    0.975009    1.150862
    3.400000    1.233222    1.024488    1.183985
    3.500000    1.372593    1.224467    1.304587
    3.600000    1.291650    1.163151    1.363900
    3.700000    1.218657    1.131636    1.246906
    3.800000    1.099165    1.396497    1.217203
    3.900000    1.168080    1.387351    1.454104
    4.000000    1.314318    1.423747    1.791697
    4.100000    1.525454    1.517961    1.588028
    4.200000    1.374163    1.512081    1.375523
    4.300000    1.450978    1.517226    1.542711
    4.400000    1.568644    1.436370    1.726286
    4.500000    1.602376    1.483779    1.896593
    4.600000    1.789125    1.472695    1.849225
    4.700000    1.848184    1.745467    1.782180
    4.800000    1.734547    2.032208    1.743105
    4.900000    1.768205    1.910185    1.810251
    5.000000    1.820831    1.847390    1.822830
    5.100000    1.895598    1.860190    1.827047
    5.200000    1.857052    1.874029    1.949109
    5.300000    1.914883    2.026188    2.000254
    5.400000    2.072784    2.101367    1.712615
    5.500000    2.101481    2.017834    1.674927
    5.600000    2.209896    1.962163    1.931228
    5.700000    2.211013    1.960275    1.985348
    5.800000    2.261826    1.971872    1.999808
    5.900000    2.274362    2.026817    2.010602
    6.000000    2.265376    2.039025    1.900102
    6.100000    2.401174    2.173187    1.947553
    6.200000    2.407484    2.201674    2.121218
    6.300000    2.409691    2.115848    2.094710
    6.400000    2.552819    2.246811    2.043341
    6.500000    2.739218    2.293156    2.238916
    6.600000    2.758450    2.278636    2.387108
    6.700000    2.671084    2.314881    2.349194
    6.800000    2.566600    2.282653    2.513811
    6.900000    2.566900    2.372052    2.734261
    7.000000    2.723741    2.393259    2.779304
    7.100000    2.768152    2.385212    2.820973
    7.200000    2.749964    2.541224    2.968658
    7.300000    2.861505    2.519902    3.044767
    7.400000    3.129272    2.566762    2.934183
    7.500000    3.119225    2.703183    2.861827
    7.600000    3.041502    2.648268    2.934758
    7.700000    3.084843    2.584743    3.023652
    7.800000    3.058314    2.667456    3.021032
    7.900000    3.183866    2.798773    2.980557
    8.000000    3.168157    2.832136    3.039346
    8.100000    3.085412    2.911294    3.128358
    8.200000    3.092771    2.934990    3.134317
    8.300000    3.153258    2.958676    3.096955
    8.400000    3.089343    3.067900    3.076086
    8.500000    3.073995    3.167289    3.143561
    8.600000    3.065251    3.140110    3.287699
    8.700000    2.998517    3.185746    3.305551
    8.800000    2.997528    3.153589    3.281611
    8.900000    3.061406    3.024091    3.292254
    9.000000    3.134889    3.042561    3.352829
    9.100000    3.170214    3.191302    3.441034
    9.200000    3.132869    3.133742    3.418317
    9.300000    3.094074    3.159593    3.413519
    9.400000    3.129443    3.121993    3.549569
    9.500000    3.182294    3.114310    3.494208
    9.600000    3.236900    3.089282    3.297464
    9.700000    3.201992    3.076042    3.194442
    9.800000    3.244343    3.119918    3.277062
    9.900000    3.260467    3.083523    3.320020
   10.000000    3.335827    3.102101    3.259417
   10.100000    3.337732    3.137699    3.231238
   10.200000    3.309757    3.129941    3.171942
   10.300000    3.336480    3.118271    3.129845
   10.400000    3.358131    3.091258    3.129618
   10.500000    3.284380    3.125723    3.141088
   10.600000    3.222726    3.072169    3.138017
   10.700000    3.283507    3.078162    3.145854
   10.800000    3.282532    3.038553    3.199362
   10.900000    3.220385    2.999379    3.222872
   11.000000    3.276656    3.026841    3.230041
   11.100000    3.359415    3.131821    3.168464
   11.500000    3.489846    3.267492    3.268463
   12.000000    3.471123    3.064153    3.338180
   12.500000    3.216527    2.837420    3.167760
   13.000000    2.865817    2.669225    2.749378
   13.500000    2.654453    2.450812    2.647726
   14.000000    2.363789    2.342411    2.362824
   14.500000    1.967336    2.104893    2.086562
   15.000000    1.818322    2.079012    1.908863
   15.500000    1.806128    1.950822    1.738631
   16.000000    1.697471    1.908370    1.669478
   16.500000    1.660284    1.757930    1.516851
   17.000000    1.412733    1.590582    1.478098
   17.500000    1.294893    1.528937    1.375225
   18.000000    1.236901    1.375861    1.392596
   18.500000    1.191565    1.287369    1.302154
   19.000000    1.098956    1.176458    1.184480
   19.500000    1.125011    1.130134    1.140305
   20.000000    1.071194    1.055695    1.065927
   20.500000    1.019970    0.977826    1.046754
   21.000000    0.921938    0.902819    0.963273
   21.500000    0.892751    0.850968    0.874195
   22.000000    0.817789    0.821932    0.859077
   22.500000    0.779632    0.784391    0.822636
   23.000000    0.763898    0.739511    0.758498
   23.500000    0.735992    0.698134    0.701111
```

Every transition under 30 eV was moved up by the 1.255 eV that brings the gap to HSE06's, with its dipole kept, and ε₁ was found again. That takes the mean static permittivity from 3.95 to 3.52, with principal values from 3.47 to 3.55.

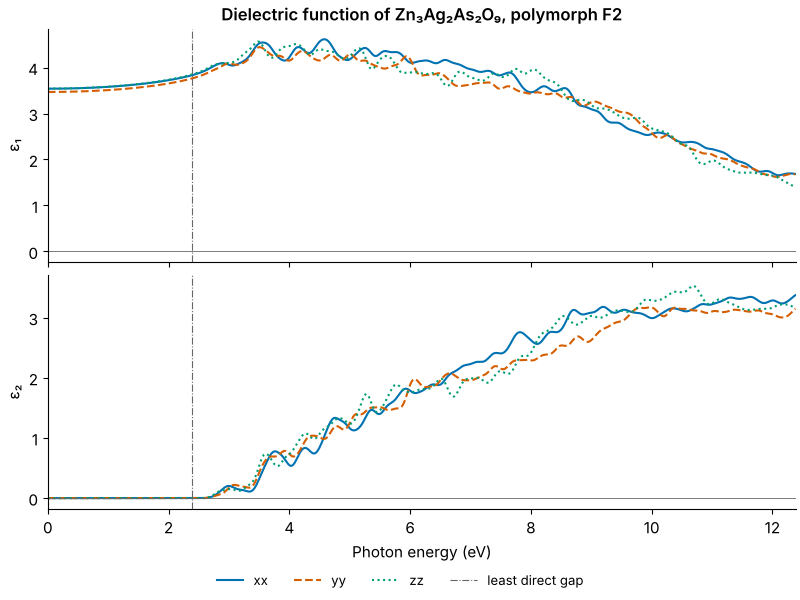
The real (top) and imaginary (bottom) diagonal parts of the dielectric tensor from independent transitions in r²SCAN+rVV10, moved up by 1.25 eV to HSE06's gap, smoothed by 0.05 eV.

The table gives the tensor that results, in the axes above, each value as a mean over 0.02 eV. The complex index is n + ik = √ε, the absorption coefficient is α = 4πk/λ, and the reflectance face on is |(√ε − 1)/(√ε + 1)|². In the table n, k and α are those of the mean of the tensor's diagonal, and R is the mean over its three principal polarisations.

| Energy (eV) | ε₁ xx | ε₁ yy | ε₁ zz | ε₁ xz | ε₂ xx | ε₂ yy | ε₂ zz | ε₂ xz | n | k | α (1/µm) | R (%) |
| --- | --- | --- | --- | --- | --- | --- | --- | --- | --- | --- | --- | --- |
| 0.0 | 3.54 | 3.47 | 3.54 | 0.01 | 0.00 | 0.00 | 0.00 | 0.00 | 1.875 | 0.000 | 0.00 | 9.3 |
| 0.5 | 3.55 | 3.48 | 3.55 | 0.01 | 0.00 | 0.00 | 0.00 | 0.00 | 1.878 | 0.000 | 0.00 | 9.3 |
| 1.0 | 3.58 | 3.51 | 3.58 | 0.01 | 0.00 | 0.00 | 0.00 | 0.00 | 1.886 | 0.000 | 0.00 | 9.4 |
| 1.4 | 3.62 | 3.55 | 3.63 | 0.01 | 0.00 | 0.00 | 0.00 | 0.00 | 1.897 | 0.000 | 0.00 | 9.6 |
| 1.5 | 3.64 | 3.56 | 3.64 | 0.01 | 0.00 | 0.00 | 0.00 | 0.00 | 1.901 | 0.000 | 0.00 | 9.6 |
| 1.6 | 3.65 | 3.58 | 3.66 | 0.01 | 0.00 | 0.00 | 0.00 | 0.00 | 1.905 | 0.000 | 0.00 | 9.7 |
| 1.7 | 3.67 | 3.59 | 3.67 | 0.01 | 0.00 | 0.00 | 0.00 | 0.00 | 1.909 | 0.000 | 0.00 | 9.8 |
| 1.8 | 3.68 | 3.61 | 3.69 | 0.01 | 0.00 | 0.00 | 0.00 | 0.00 | 1.914 | 0.000 | 0.00 | 9.8 |
| 1.9 | 3.70 | 3.63 | 3.71 | 0.01 | 0.00 | 0.00 | 0.00 | 0.00 | 1.919 | 0.000 | 0.00 | 9.9 |
| 2.0 | 3.72 | 3.65 | 3.73 | 0.01 | 0.00 | 0.00 | 0.00 | 0.00 | 1.924 | 0.000 | 0.00 | 10.0 |
| 2.1 | 3.75 | 3.68 | 3.76 | 0.02 | 0.00 | 0.00 | 0.00 | 0.00 | 1.931 | 0.000 | 0.00 | 10.1 |
| 2.2 | 3.77 | 3.70 | 3.79 | 0.02 | 0.00 | 0.00 | 0.00 | 0.00 | 1.938 | 0.000 | 0.00 | 10.2 |
| 2.3 | 3.80 | 3.73 | 3.82 | 0.02 | 0.00 | 0.00 | 0.00 | 0.00 | 1.945 | 0.000 | 0.00 | 10.3 |
| 2.4 | 3.84 | 3.77 | 3.85 | 0.02 | 0.00 | 0.00 | 0.00 | 0.00 | 1.954 | 0.000 | 0.00 | 10.4 |
| 2.5 | 3.88 | 3.81 | 3.89 | 0.02 | 0.00 | 0.00 | 0.00 | 0.00 | 1.964 | 0.000 | 0.00 | 10.6 |
| 2.6 | 3.93 | 3.85 | 3.95 | 0.03 | 0.00 | 0.00 | 0.00 | 0.00 | 1.977 | 0.000 | 0.00 | 10.8 |
| 2.7 | 4.00 | 3.92 | 4.03 | 0.04 | 0.01 | 0.01 | 0.02 | 0.01 | 1.995 | 0.004 | 0.11 | 11.0 |
| 2.8 | 4.07 | 3.97 | 4.08 | 0.03 | 0.07 | 0.05 | 0.10 | 0.04 | 2.010 | 0.018 | 0.50 | 11.3 |
| 2.9 | 4.11 | 4.04 | 4.08 | -0.01 | 0.16 | 0.07 | 0.13 | 0.04 | 2.019 | 0.030 | 0.88 | 11.4 |
| 3.0 | 4.05 | 4.11 | 4.11 | -0.04 | 0.22 | 0.18 | 0.15 | -0.02 | 2.023 | 0.046 | 1.39 | 11.5 |
| 3.1 | 4.04 | 4.05 | 4.12 | 0.04 | 0.16 | 0.23 | 0.14 | -0.07 | 2.017 | 0.044 | 1.37 | 11.4 |
| 3.2 | 4.11 | 4.08 | 4.24 | 0.09 | 0.14 | 0.20 | 0.11 | -0.01 | 2.036 | 0.037 | 1.19 | 11.7 |
| 3.3 | 4.18 | 4.14 | 4.35 | 0.08 | 0.11 | 0.18 | 0.21 | 0.04 | 2.056 | 0.040 | 1.34 | 11.9 |
| 3.4 | 4.37 | 4.33 | 4.47 | 0.05 | 0.11 | 0.18 | 0.25 | 0.03 | 2.096 | 0.043 | 1.47 | 12.5 |
| 3.5 | 4.55 | 4.47 | 4.62 | 0.10 | 0.32 | 0.44 | 0.55 | 0.07 | 2.135 | 0.102 | 3.61 | 13.2 |
| 3.6 | 4.54 | 4.39 | 4.35 | -0.01 | 0.54 | 0.63 | 0.78 | 0.17 | 2.110 | 0.155 | 5.65 | 13.0 |
| 3.7 | 4.44 | 4.26 | 4.17 | -0.12 | 0.77 | 0.71 | 0.65 | 0.04 | 2.079 | 0.170 | 6.38 | 12.5 |
| 3.8 | 4.23 | 4.25 | 4.30 | -0.03 | 0.78 | 0.68 | 0.49 | -0.08 | 2.070 | 0.156 | 6.02 | 12.4 |
| 3.9 | 4.14 | 4.24 | 4.47 | 0.05 | 0.70 | 0.81 | 0.65 | -0.01 | 2.077 | 0.173 | 6.83 | 12.5 |
| 4.0 | 4.19 | 4.11 | 4.45 | 0.02 | 0.51 | 0.73 | 0.72 | -0.05 | 2.067 | 0.158 | 6.41 | 12.3 |
| 4.1 | 4.45 | 4.27 | 4.52 | 0.20 | 0.59 | 0.68 | 0.86 | -0.05 | 2.108 | 0.168 | 6.99 | 13.0 |
| 4.2 | 4.44 | 4.38 | 4.48 | 0.18 | 0.82 | 0.83 | 1.03 | 0.23 | 2.115 | 0.211 | 8.99 | 13.2 |
| 4.3 | 4.29 | 4.30 | 4.28 | -0.07 | 0.84 | 1.03 | 1.10 | 0.23 | 2.085 | 0.238 | 10.37 | 12.9 |
| 4.4 | 4.37 | 4.19 | 4.30 | -0.13 | 0.71 | 1.04 | 0.94 | 0.06 | 2.081 | 0.215 | 9.57 | 12.8 |
| 4.5 | 4.58 | 4.13 | 4.42 | -0.01 | 0.83 | 1.02 | 1.07 | -0.01 | 2.105 | 0.231 | 10.55 | 13.2 |
| 4.6 | 4.63 | 4.22 | 4.36 | 0.01 | 1.08 | 0.96 | 1.18 | 0.11 | 2.113 | 0.254 | 11.83 | 13.4 |
| 4.7 | 4.49 | 4.31 | 4.36 | -0.08 | 1.33 | 1.13 | 1.23 | 0.06 | 2.115 | 0.291 | 13.87 | 13.6 |
| 4.8 | 4.25 | 4.14 | 4.27 | -0.04 | 1.32 | 1.22 | 1.34 | 0.01 | 2.079 | 0.312 | 15.17 | 13.2 |
| 4.9 | 4.19 | 4.17 | 4.18 | -0.01 | 1.28 | 1.11 | 1.32 | -0.02 | 2.065 | 0.299 | 14.84 | 12.9 |
| 5.0 | 4.15 | 4.32 | 4.22 | 0.08 | 1.14 | 1.23 | 1.21 | 0.01 | 2.077 | 0.288 | 14.57 | 13.0 |
| 5.1 | 4.30 | 4.18 | 4.41 | 0.05 | 1.12 | 1.44 | 1.31 | 0.14 | 2.096 | 0.308 | 15.93 | 13.4 |
| 5.2 | 4.41 | 4.14 | 4.44 | -0.06 | 1.21 | 1.36 | 1.61 | 0.13 | 2.107 | 0.330 | 17.41 | 13.7 |
| 5.3 | 4.43 | 4.14 | 4.03 | -0.08 | 1.44 | 1.50 | 1.80 | 0.07 | 2.084 | 0.378 | 20.33 | 13.7 |
| 5.4 | 4.22 | 4.04 | 3.95 | -0.04 | 1.48 | 1.50 | 1.42 | 0.04 | 2.049 | 0.357 | 19.56 | 13.0 |
| 5.5 | 4.31 | 4.00 | 4.20 | -0.03 | 1.36 | 1.52 | 1.44 | 0.11 | 2.071 | 0.348 | 19.41 | 13.3 |
| 5.6 | 4.37 | 3.96 | 4.27 | -0.10 | 1.53 | 1.47 | 1.62 | 0.11 | 2.083 | 0.369 | 20.95 | 13.6 |
| 5.7 | 4.32 | 4.04 | 4.20 | -0.16 | 1.58 | 1.47 | 1.84 | 0.04 | 2.084 | 0.391 | 22.61 | 13.7 |
| 5.8 | 4.35 | 4.05 | 3.94 | -0.08 | 1.70 | 1.49 | 1.91 | -0.03 | 2.069 | 0.411 | 24.16 | 13.7 |
| 5.9 | 4.23 | 4.25 | 3.88 | -0.04 | 1.84 | 1.54 | 1.76 | 0.04 | 2.072 | 0.414 | 24.73 | 13.7 |
| 6.0 | 4.07 | 4.22 | 3.89 | -0.09 | 1.79 | 1.93 | 1.76 | 0.06 | 2.063 | 0.442 | 26.90 | 13.8 |
| 6.1 | 4.13 | 3.89 | 3.91 | -0.12 | 1.74 | 2.00 | 1.78 | 0.02 | 2.044 | 0.450 | 27.80 | 13.7 |
| 6.2 | 4.14 | 3.81 | 3.86 | -0.10 | 1.78 | 1.84 | 1.82 | -0.02 | 2.034 | 0.446 | 28.01 | 13.5 |
| 6.3 | 4.16 | 3.85 | 3.86 | -0.07 | 1.86 | 1.86 | 1.81 | -0.02 | 2.040 | 0.452 | 28.84 | 13.6 |
| 6.4 | 4.08 | 3.84 | 3.89 | -0.05 | 1.90 | 1.84 | 1.87 | -0.02 | 2.037 | 0.459 | 29.79 | 13.6 |
| 6.5 | 4.12 | 3.89 | 3.79 | -0.05 | 1.86 | 1.96 | 2.02 | 0.05 | 2.040 | 0.477 | 31.43 | 13.8 |
| 6.6 | 4.18 | 3.79 | 3.55 | -0.15 | 2.01 | 2.07 | 1.89 | 0.00 | 2.021 | 0.492 | 32.92 | 13.7 |
| 6.7 | 4.10 | 3.64 | 3.71 | -0.09 | 2.09 | 2.08 | 1.64 | -0.09 | 2.011 | 0.481 | 32.66 | 13.5 |
| 6.8 | 4.08 | 3.59 | 3.94 | 0.01 | 2.14 | 1.99 | 1.79 | -0.04 | 2.027 | 0.486 | 33.52 | 13.7 |
| 6.9 | 4.00 | 3.61 | 3.87 | -0.05 | 2.22 | 1.95 | 1.98 | 0.06 | 2.021 | 0.508 | 35.51 | 13.9 |
| 7.0 | 3.97 | 3.62 | 3.78 | -0.13 | 2.22 | 1.96 | 1.98 | 0.01 | 2.012 | 0.510 | 36.19 | 13.8 |
| 7.1 | 3.92 | 3.67 | 3.75 | -0.12 | 2.28 | 1.99 | 2.01 | -0.05 | 2.013 | 0.519 | 37.38 | 13.9 |
| 7.2 | 3.90 | 3.66 | 3.69 | -0.09 | 2.25 | 2.03 | 1.97 | -0.07 | 2.005 | 0.520 | 37.96 | 13.8 |
| 7.3 | 3.95 | 3.69 | 3.79 | -0.06 | 2.33 | 2.09 | 1.89 | -0.05 | 2.020 | 0.520 | 38.50 | 14.0 |
| 7.4 | 3.86 | 3.61 | 3.90 | -0.08 | 2.43 | 2.22 | 2.04 | -0.01 | 2.024 | 0.552 | 41.40 | 14.3 |
| 7.5 | 3.82 | 3.51 | 3.79 | -0.14 | 2.39 | 2.14 | 2.13 | -0.03 | 2.003 | 0.554 | 42.11 | 14.1 |
| 7.6 | 3.89 | 3.61 | 3.80 | -0.15 | 2.45 | 2.16 | 2.05 | -0.09 | 2.017 | 0.551 | 42.44 | 14.2 |
| 7.7 | 3.89 | 3.56 | 3.97 | -0.14 | 2.64 | 2.28 | 2.10 | -0.14 | 2.034 | 0.576 | 44.95 | 14.7 |
| 7.8 | 3.68 | 3.48 | 3.96 | -0.09 | 2.78 | 2.29 | 2.35 | -0.22 | 2.020 | 0.613 | 48.45 | 14.9 |
| 7.9 | 3.50 | 3.46 | 3.84 | 0.02 | 2.72 | 2.30 | 2.36 | -0.20 | 1.995 | 0.617 | 49.38 | 14.7 |
| 8.0 | 3.45 | 3.42 | 3.95 | 0.03 | 2.63 | 2.28 | 2.39 | -0.13 | 1.994 | 0.610 | 49.42 | 14.6 |
| 8.1 | 3.50 | 3.48 | 3.96 | 0.02 | 2.54 | 2.32 | 2.63 | -0.12 | 2.008 | 0.622 | 51.06 | 14.9 |
| 8.2 | 3.61 | 3.44 | 3.79 | 0.04 | 2.62 | 2.38 | 2.76 | -0.15 | 2.007 | 0.645 | 53.61 | 15.1 |
| 8.3 | 3.55 | 3.41 | 3.71 | 0.08 | 2.78 | 2.39 | 2.79 | -0.13 | 1.999 | 0.663 | 55.74 | 15.2 |
| 8.4 | 3.47 | 3.47 | 3.69 | 0.10 | 2.75 | 2.45 | 2.88 | -0.09 | 1.999 | 0.673 | 57.31 | 15.4 |
| 8.5 | 3.53 | 3.36 | 3.54 | 0.11 | 2.78 | 2.56 | 3.04 | -0.05 | 1.992 | 0.701 | 60.42 | 15.6 |
| 8.6 | 3.57 | 3.35 | 3.32 | 0.09 | 2.98 | 2.51 | 3.01 | -0.02 | 1.981 | 0.715 | 62.35 | 15.7 |
| 8.7 | 3.33 | 3.37 | 3.25 | 0.08 | 3.17 | 2.63 | 2.89 | 0.03 | 1.965 | 0.737 | 65.01 | 15.8 |
| 8.8 | 3.16 | 3.20 | 3.31 | -0.01 | 3.06 | 2.72 | 2.89 | 0.05 | 1.943 | 0.743 | 66.29 | 15.7 |
| 8.9 | 3.16 | 3.16 | 3.29 | -0.02 | 3.05 | 2.58 | 2.96 | -0.02 | 1.937 | 0.740 | 66.77 | 15.5 |
| 9.0 | 3.08 | 3.26 | 3.19 | -0.01 | 3.08 | 2.62 | 3.05 | -0.02 | 1.935 | 0.754 | 68.77 | 15.7 |
| 9.1 | 3.07 | 3.26 | 3.10 | -0.01 | 3.11 | 2.74 | 2.99 | -0.03 | 1.930 | 0.764 | 70.43 | 15.8 |
| 9.2 | 2.92 | 3.18 | 3.12 | -0.03 | 3.21 | 2.82 | 3.01 | -0.03 | 1.920 | 0.784 | 73.14 | 16.0 |
| 9.3 | 2.80 | 3.14 | 3.08 | -0.03 | 3.11 | 2.86 | 3.07 | -0.08 | 1.905 | 0.791 | 74.52 | 16.0 |
| 9.4 | 2.81 | 3.08 | 3.00 | 0.04 | 3.07 | 2.93 | 3.12 | -0.10 | 1.898 | 0.801 | 76.28 | 16.0 |
| 9.5 | 2.78 | 3.02 | 2.92 | 0.06 | 3.13 | 2.93 | 3.12 | -0.01 | 1.888 | 0.811 | 78.08 | 16.1 |
| 9.6 | 2.66 | 3.02 | 2.88 | -0.04 | 3.12 | 3.01 | 3.09 | 0.00 | 1.877 | 0.819 | 79.69 | 16.1 |
| 9.7 | 2.63 | 2.94 | 2.90 | -0.05 | 3.08 | 3.12 | 3.10 | -0.10 | 1.873 | 0.827 | 81.32 | 16.2 |
| 9.8 | 2.59 | 2.78 | 2.92 | 0.01 | 3.08 | 3.18 | 3.21 | -0.13 | 1.865 | 0.847 | 84.08 | 16.4 |
| 9.9 | 2.52 | 2.70 | 2.77 | 0.06 | 3.04 | 3.15 | 3.32 | -0.14 | 1.845 | 0.859 | 86.23 | 16.4 |
| 10.0 | 2.55 | 2.58 | 2.67 | 0.11 | 2.98 | 3.19 | 3.28 | -0.09 | 1.827 | 0.861 | 87.27 | 16.3 |
| 10.1 | 2.60 | 2.45 | 2.64 | 0.10 | 3.03 | 3.10 | 3.28 | -0.05 | 1.819 | 0.863 | 88.31 | 16.3 |
| 10.2 | 2.57 | 2.50 | 2.61 | 0.08 | 3.09 | 2.99 | 3.32 | -0.03 | 1.817 | 0.862 | 89.10 | 16.2 |
| 10.3 | 2.51 | 2.56 | 2.55 | 0.05 | 3.16 | 3.12 | 3.40 | -0.05 | 1.822 | 0.885 | 92.40 | 16.7 |
| 10.4 | 2.42 | 2.39 | 2.42 | 0.06 | 3.15 | 3.18 | 3.44 | -0.09 | 1.797 | 0.906 | 95.50 | 16.8 |
| 10.5 | 2.36 | 2.34 | 2.33 | 0.15 | 3.12 | 3.14 | 3.41 | -0.11 | 1.779 | 0.906 | 96.43 | 16.7 |
| 10.6 | 2.38 | 2.26 | 2.31 | 0.20 | 3.10 | 3.15 | 3.46 | 0.00 | 1.774 | 0.911 | 97.92 | 16.8 |
| 10.7 | 2.38 | 2.21 | 2.10 | 0.12 | 3.15 | 3.11 | 3.56 | 0.04 | 1.760 | 0.931 | 100.93 | 17.0 |
| 10.8 | 2.34 | 2.16 | 1.90 | 0.13 | 3.23 | 3.12 | 3.40 | 0.01 | 1.734 | 0.937 | 102.60 | 17.0 |
| 10.9 | 2.23 | 2.12 | 1.90 | 0.15 | 3.22 | 3.06 | 3.23 | 0.08 | 1.715 | 0.924 | 102.13 | 16.6 |
| 11.0 | 2.23 | 2.12 | 1.99 | 0.08 | 3.22 | 3.11 | 3.22 | 0.12 | 1.723 | 0.924 | 103.01 | 16.7 |
| 11.1 | 2.18 | 2.04 | 1.94 | 0.01 | 3.25 | 3.10 | 3.32 | 0.11 | 1.714 | 0.941 | 105.82 | 16.9 |
| 11.2 | 2.16 | 2.02 | 1.82 | -0.03 | 3.29 | 3.09 | 3.30 | 0.04 | 1.702 | 0.948 | 107.58 | 17.0 |
| 11.3 | 2.06 | 1.99 | 1.77 | 0.02 | 3.35 | 3.12 | 3.24 | -0.02 | 1.690 | 0.957 | 109.57 | 17.1 |
| 11.4 | 1.97 | 1.91 | 1.72 | 0.06 | 3.31 | 3.14 | 3.20 | -0.01 | 1.672 | 0.962 | 111.19 | 17.1 |
| 11.5 | 1.94 | 1.86 | 1.71 | 0.11 | 3.31 | 3.11 | 3.14 | 0.04 | 1.661 | 0.960 | 111.90 | 17.0 |
| 11.6 | 1.89 | 1.82 | 1.72 | 0.04 | 3.35 | 3.10 | 3.13 | 0.09 | 1.654 | 0.965 | 113.40 | 17.0 |
| 11.7 | 1.77 | 1.80 | 1.72 | 0.04 | 3.34 | 3.11 | 3.13 | 0.06 | 1.645 | 0.971 | 115.14 | 17.1 |
| 11.8 | 1.72 | 1.71 | 1.68 | 0.02 | 3.25 | 3.12 | 3.15 | 0.07 | 1.629 | 0.974 | 116.53 | 17.1 |
| 11.9 | 1.76 | 1.67 | 1.66 | 0.01 | 3.24 | 3.06 | 3.15 | 0.07 | 1.624 | 0.970 | 116.97 | 17.0 |
| 12.0 | 1.71 | 1.64 | 1.66 | -0.03 | 3.30 | 3.07 | 3.16 | 0.06 | 1.621 | 0.980 | 119.17 | 17.2 |
| 12.1 | 1.64 | 1.62 | 1.60 | -0.03 | 3.24 | 3.00 | 3.22 | 0.01 | 1.607 | 0.982 | 120.44 | 17.2 |
| 12.2 | 1.69 | 1.65 | 1.53 | 0.00 | 3.24 | 3.00 | 3.22 | 0.00 | 1.608 | 0.980 | 121.23 | 17.1 |
| 12.3 | 1.70 | 1.70 | 1.44 | 0.02 | 3.30 | 3.06 | 3.21 | -0.01 | 1.611 | 0.990 | 123.44 | 17.4 |
| 12.5 | 1.49 | 1.50 | 1.45 | 0.02 | 3.47 | 3.20 | 3.16 | 0.02 | 1.594 | 1.029 | 130.35 | 18.1 |
| 13.0 | 1.08 | 1.10 | 1.12 | 0.08 | 3.56 | 3.19 | 3.35 | 0.09 | 1.524 | 1.105 | 145.55 | 19.7 |
| 13.5 | 0.60 | 0.76 | 0.74 | -0.09 | 3.33 | 2.98 | 3.27 | 0.12 | 1.409 | 1.133 | 154.98 | 20.4 |
| 14.0 | 0.34 | 0.66 | 0.39 | 0.00 | 3.01 | 2.70 | 2.90 | -0.09 | 1.298 | 1.106 | 156.92 | 20.2 |
| 14.5 | 0.10 | 0.46 | 0.27 | -0.04 | 2.82 | 2.56 | 2.85 | 0.02 | 1.232 | 1.114 | 163.77 | 20.8 |
| 15.0 | -0.03 | 0.44 | 0.07 | -0.04 | 2.45 | 2.41 | 2.47 | -0.03 | 1.142 | 1.070 | 162.62 | 20.4 |
| 15.5 | -0.17 | 0.29 | 0.01 | -0.04 | 2.19 | 2.22 | 2.19 | 0.01 | 1.059 | 1.039 | 163.21 | 20.5 |
| 16.0 | 0.00 | 0.33 | 0.02 | -0.02 | 1.85 | 2.16 | 2.00 | 0.01 | 1.030 | 0.973 | 157.78 | 18.9 |
| 16.5 | 0.12 | 0.22 | 0.04 | -0.05 | 1.86 | 2.04 | 1.85 | -0.02 | 1.013 | 0.947 | 158.34 | 18.2 |
| 17.0 | 0.10 | 0.20 | 0.08 | -0.05 | 1.75 | 1.91 | 1.68 | -0.05 | 0.977 | 0.911 | 156.92 | 17.6 |
| 17.5 | 0.05 | 0.12 | 0.04 | 0.03 | 1.66 | 1.87 | 1.59 | -0.04 | 0.943 | 0.904 | 160.37 | 17.9 |
| 18.0 | -0.04 | 0.02 | 0.09 | 0.03 | 1.51 | 1.69 | 1.46 | -0.04 | 0.888 | 0.876 | 159.79 | 18.0 |
| 18.5 | 0.00 | -0.02 | 0.12 | 0.05 | 1.37 | 1.60 | 1.40 | -0.03 | 0.863 | 0.844 | 158.30 | 17.5 |
| 19.0 | 0.04 | -0.05 | 0.16 | 0.04 | 1.30 | 1.43 | 1.33 | 0.04 | 0.837 | 0.808 | 155.61 | 16.9 |
| 19.5 | 0.07 | -0.01 | 0.07 | 0.01 | 1.23 | 1.29 | 1.35 | 0.01 | 0.818 | 0.789 | 155.99 | 16.7 |
| 20.0 | 0.06 | -0.02 | 0.07 | 0.00 | 1.13 | 1.20 | 1.23 | 0.04 | 0.783 | 0.758 | 153.74 | 16.6 |
| 20.5 | 0.15 | 0.06 | 0.11 | -0.02 | 1.11 | 1.18 | 1.16 | 0.03 | 0.795 | 0.723 | 150.27 | 15.1 |
| 21.0 | 0.09 | 0.04 | 0.08 | -0.05 | 1.10 | 1.08 | 1.15 | 0.02 | 0.770 | 0.723 | 153.94 | 15.8 |
| 21.5 | 0.09 | 0.02 | 0.08 | -0.03 | 1.02 | 1.03 | 1.03 | -0.04 | 0.739 | 0.695 | 151.55 | 15.8 |
| 22.0 | 0.11 | 0.08 | 0.08 | -0.03 | 0.93 | 0.94 | 0.98 | 0.00 | 0.722 | 0.658 | 146.68 | 15.0 |
| 22.5 | 0.15 | 0.09 | 0.07 | 0.00 | 0.89 | 0.90 | 0.95 | -0.02 | 0.713 | 0.639 | 145.81 | 14.7 |
| 23.0 | 0.12 | 0.12 | 0.09 | 0.00 | 0.88 | 0.84 | 0.86 | -0.02 | 0.699 | 0.617 | 143.78 | 14.4 |
| 23.5 | 0.12 | 0.11 | 0.11 | 0.00 | 0.84 | 0.81 | 0.82 | -0.02 | 0.687 | 0.598 | 142.55 | 14.2 |
| 24.0 | 0.16 | 0.14 | 0.10 | 0.02 | 0.78 | 0.73 | 0.81 | -0.02 | 0.678 | 0.571 | 138.97 | 13.7 |
| 24.5 | 0.15 | 0.15 | 0.10 | 0.00 | 0.76 | 0.72 | 0.75 | -0.02 | 0.667 | 0.561 | 139.19 | 13.7 |
| 25.0 | 0.15 | 0.18 | 0.12 | 0.00 | 0.74 | 0.72 | 0.71 | 0.00 | 0.665 | 0.542 | 137.32 | 13.2 |

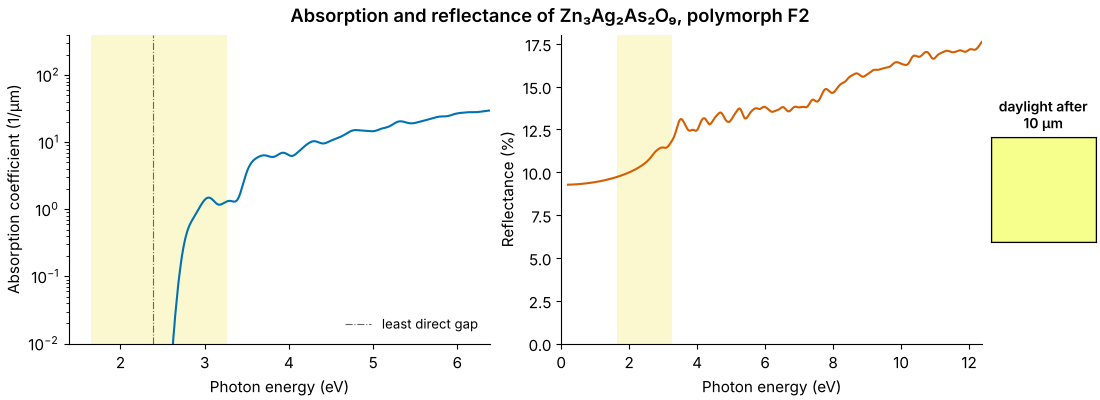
The absorption coefficient of the mean permittivity (left), and the reflectance face on as a mean over polarisations, smoothed by 0.05 eV (middle), moved up by 1.25 eV to HSE06's gap. Yellow marks the visible range. The square is the colour of daylight after 10 µm of the crystal, with no loss to reflection.

Daylight that has passed 10 µm of the crystal has the CIELAB coordinates L* 99, a* -22, b* 57, which is yellow-green. With no shift it has L* 0, a* 0, b* 0, which is black. Daylight and the eye are the CIE's standards, D65 and the observer of 1931.

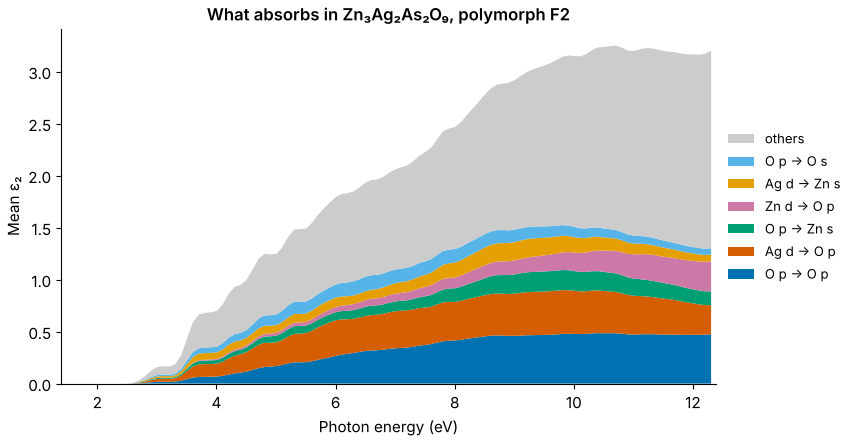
The mean ε₂, moved up by 1.25 eV to HSE06's gap, smoothed by 0.1 eV and split by the shells on which its transitions start and end. The shares are those at the coarser mesh's points, by the states' weights in the atoms' spheres.

#### Energy loss and films

A fast electron loses energy in proportion to −Im(1/ε), which peaks at a plasmon, where ε₁ passes through zero. A peak at which ε₁ stays far from zero comes from transitions between bands, and the main plasmon can lie above the range shown. Local fields, which are left out, move such peaks, and transitions above 30 eV count here only by their static part. The curve is highest near the end of its range, and isn't reliable there, since local fields can damp such a rise strongly and the calculated bands are running out.

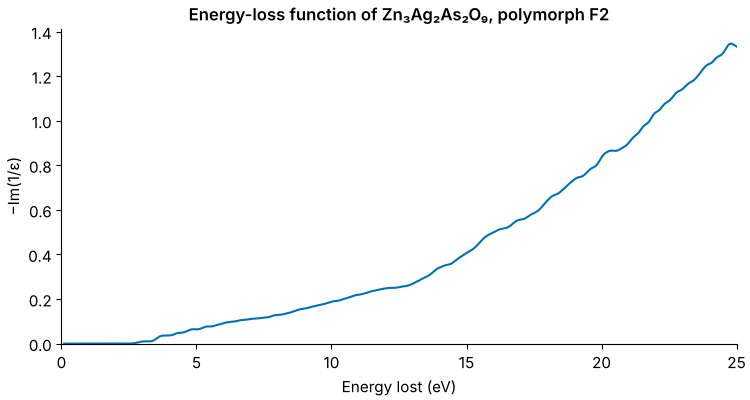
The loss function of the mean permittivity, as fast electrons would see it at small angles, moved up by 1.25 eV to HSE06's gap, smoothed by 0.1 eV.

A free-standing film of thickness d passes the share |(1 − r²) e^(iδ) / (1 − r² e^(2iδ))|² of the light, with r = (√ε − 1)/(√ε + 1) and δ = 2π √ε d/λ. The table gives it in %, for the mean permittivity.

| Wavelength (nm) | 50 nm | 200 nm | 1000 nm |
| --- | --- | --- | --- |
| 193 | 18.1 | 0.2 | 0.0 |
| 248 | 41.0 | 4.1 | 0.0 |
| 355 | 54.2 | 34.2 | 2.6 |
| 405 | 59.7 | 69.6 | 18.7 |
| 486 | 67.1 | 68.5 | 94.3 |
| 589 | 73.2 | 74.4 | 67.4 |
| 656 | 76.4 | 88.8 | 90.7 |
| 1064 | 88.5 | 77.6 | 68.9 |
| 1550 | 94.1 | 68.7 | 69.8 |
| 2500 | 97.6 | 77.1 | 68.8 |

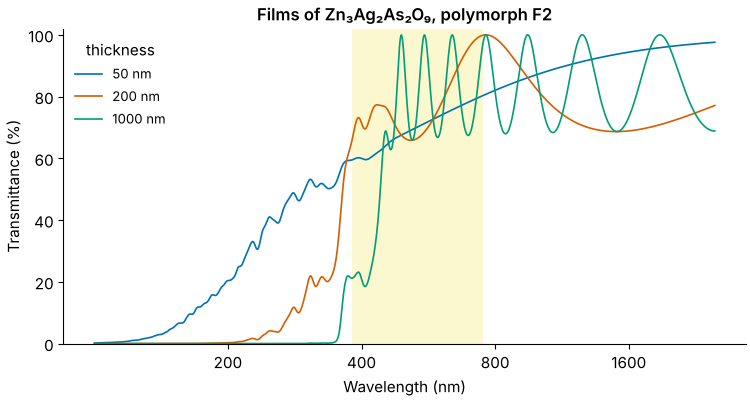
The transmittance of free-standing films of fine grains, with their interference fringes, moved up by 1.25 eV to HSE06's gap. Yellow marks the visible range.

#### Refractive index

Under the gap the principal indices are the roots of the tensor's eigenvalues, and the birefringence is the greatest less the least. The lattice's part, which lowers the index in the infrared, is left out.

| Wavelength (nm) | Least | Middle | Greatest | Mean | Birefringence |
| --- | --- | --- | --- | --- | --- |
| 589 | 1.918 | 1.933 | 1.942 | 1.931 | 0.024 |
| 656 | 1.905 | 1.921 | 1.929 | 1.918 | 0.023 |
| 1064 | 1.877 | 1.894 | 1.900 | 1.890 | 0.022 |
| 1550 | 1.869 | 1.886 | 1.891 | 1.882 | 0.022 |
| 2500 | 1.865 | 1.882 | 1.887 | 1.878 | 0.022 |
| 5000 | 1.863 | 1.880 | 1.885 | 1.876 | 0.022 |

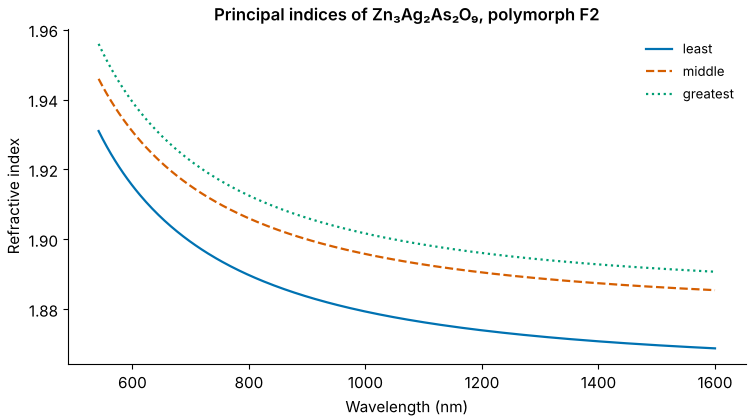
The three principal refractive indices where the crystal doesn't absorb by direct transitions, moved up by 1.25 eV to HSE06's gap. The lattice's part is left out.

Up to 1.79 eV the mean permittivity fits Sellmeier's form n² = 2.5172 + 0.9993 λ²/(λ² − 0.06037), with λ in µm, and misses by 3.7e-05 as a root mean square. From it come the group index, n − λ dn/dλ, and the dispersion of the group velocity, λ³/(2πc²) d²n/dλ². The lattice's part, which turns the dispersion negative in the infrared, is left out.

| Wavelength (nm) | Index | Group index | Dispersion (fs²/mm) |
| --- | --- | --- | --- |
| 1064 | 1.890 | 1.922 | 190 |
| 1550 | 1.882 | 1.896 | 119 |
| 2500 | 1.878 | 1.883 | 70 |

#### Excitons

The gap is indirect, so this is the exciton between the two band edges, and not the one that light makes directly. The band structure's run gave the edges' curvatures along x, y and z, as inverse masses in units of the free electron's: 0.173, 0.210, 0.289 for holes and 3.213, 3.402, 3.444 for electrons. Their means are 0.224 and 3.353, so the reduced mass is μ = 1/(0.224 + 3.353) = 0.280. With the electronic permittivity ε = 3.52, the hydrogen model binds an exciton by 13.606 eV × μ/ε² = 308 meV, at a radius of 0.529 Å × ε/μ = 6.7 Å. That radius is under 8 Å, the least at which the model is trusted here, so the number only says that the exciton is tightly bound.

#### As a solar absorber

A film of thickness d with a mirror behind it absorbs the share 1 − exp(−2αd) of each energy in the standard spectrum AM1.5G (ASTM G173, 1000 W/m²), which gives its short-circuit current J. Its dark current is taken as the emission of a perfect absorber with its gap of 2.3296 eV, without spin–orbit coupling, at 300 K: J₀ = 2πq (kT)³ (x² + 2x + 2) exp(−x)/(h³c²) = 1.66e-33 mA/cm², with q the electron's charge and x the gap over kT. So a weak edge lowers the current, and isn't allowed to raise the open-circuit voltage, V = kT ln(J/J₀ + 1)/q. The efficiency is the greatest power on the diode's curve, J × V × the fill factor, over the sunlight's. All the sunlight above the gap would give 8.5 mA/cm² and 15.9%, which is Shockley and Queisser's limit. Defects, reflection and transport are left out.

| Thickness (nm) | J (mA/cm²) | Share of the light above the gap (%) | V (V) | Fill factor | Efficiency (%) |
| --- | --- | --- | --- | --- | --- |
| 50 | 0.52 | 6 | 1.934 | 0.930 | 0.9 |
| 100 | 0.91 | 11 | 1.949 | 0.930 | 1.7 |
| 200 | 1.49 | 18 | 1.962 | 0.931 | 2.7 |
| 500 | 2.48 | 29 | 1.975 | 0.931 | 4.5 |
| 1000 | 3.22 | 38 | 1.981 | 0.931 | 5.9 |
| 2000 | 3.75 | 44 | 1.985 | 0.931 | 6.9 |
| 5000 | 4.19 | 49 | 1.988 | 0.931 | 7.8 |

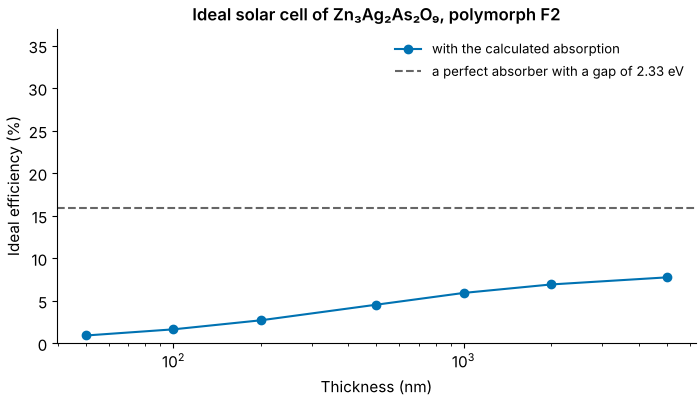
An ideal solar cell's efficiency against the film's thickness, with two passes of the light and a perfect absorber's dark current.

#### Error bars

Each value was found again from the coarser mesh's spectrum, and with the gap raised by its own error bar. Its error bar is the root of the sum of the two changes' squares. That covers the sampling of the Brillouin zone alone. The last column has each value with r²SCAN+rVV10's own gap, and so shows how much it hangs on the functional. Neither covers excitons, local fields or the lattice's motion.

|  | Finer mesh | Coarser mesh | Gap raised by its error bar | ± | With no shift |
| --- | --- | --- | --- | --- | --- |
| Mean electronic permittivity after the shift | 3.516 | 3.497 | 3.506 | 0.022 | 3.948 |
| Least principal permittivity | 3.468 | 3.431 | 3.458 | 0.039 | 3.893 |
| Greatest principal permittivity | 3.550 | 3.539 | 3.539 | 0.015 | 3.992 |
| Mean index at 589 nm | 1.9310 | 1.9222 | 1.9270 | 0.0097 | – |
| Birefringence at 589 nm without local fields | 0.0241 | 0.0346 | 0.0239 | 0.0105 | – |
| Energy at which absorption first reaches 1 per µm (eV) | 2.926 | 3.192 | 2.961 | 0.268 | 2.160 |
| Absorption 0.5 eV above the least direct gap (1/µm) | 0.82 | 0.00 | 0.84 | 0.83 | 0.45 |
| Absorption 1 eV above the least direct gap (1/µm) | 1.39 | 2.82 | 1.41 | 1.43 | 0.85 |
| Ideal solar efficiency of a 500 nm film (%) | 4.55 | 2.02 | 4.24 | 2.55 | 13.39 |
| Ideal solar efficiency of a 2 µm film (%) | 6.93 | 2.44 | 6.45 | 4.52 | 19.72 |
| Solar limit of a perfect absorber with the same gap (%) | 15.88 | 15.88 | 15.14 | 0.74 | 32.25 |
| Reflectance at 589 nm (%) | 10.09 | 9.96 | 10.03 | 0.14 | 13.00 |

The error bar of HSE06's gaps is the 0.0371 eV between its two meshes, and covers the mesh alone.

#### Limits

The least gap is 0.06 eV under the least direct one, and absorption between the two, which needs a phonon, is left out.

The shift rests on HSE06. Another hybrid can give another gap, which the error bars don't cover.

The exciton's radius is too small for the hydrogen model, so its binding is only a rough size.

Local fields differ between the axes, so they can change the birefringence by far more than its error bar here. A self-consistent response to a field includes them, and this spectrum doesn't.

Gaussians at a few k-points give the absorption just above the edge as separate bumps, and what they spill under the least direct gap is cut from ε₂ but kept in ε₁. So the onset and any thin film's efficiency are rough.



Further known sources of error: the limited number of empty bands.

## Carrier masses of Zn3Ag2As2O9 (F2)

The bands are VASP's, in r²SCAN, with a Hubbard U where the polymorph has one.

The values are those of state F2-1, which stands for the polymorph.

### The bands

The cell, in Å, is the one relaxed in r²SCAN+rVV10, with 64 atoms. Tensors below are in its Cartesian frame, directions in square brackets are the nearest short multiples of its vectors, within 8°, and k-points are fractions of its reciprocal vectors.

```
    0.0000    -7.9239     0.0000
   -9.8666     0.0000    -0.0001
    0.0430     0.0000   -10.3201
```

The density was found in r²SCAN without spin–orbit coupling, in VASP, with plane waves to 500 eV on a 4×3×3 mesh. rVV10, which serves the forces, is left out.

VASP printed these iterations, with the energy, its change and the residuals:

```
       N       E                     dE             d eps       ncg     rms          rms(c)
DAV:   1    -0.674981407408E+03   -0.67498E+03   -0.16080E+01 17992   0.294E+01    0.422E+00
DAV:   2    -0.674692536127E+03    0.28887E+00   -0.25754E+00 16184   0.239E+01    0.168E+00
DAV:   3    -0.674712555239E+03   -0.20019E-01   -0.31736E-01 19800   0.477E+00    0.925E-01
DAV:   4    -0.674709517802E+03    0.30374E-02   -0.37042E-02 17696   0.375E+00    0.309E-01
DAV:   5    -0.674709951111E+03   -0.43331E-03   -0.16467E-02 16608   0.128E+00    0.856E-02
DAV:   6    -0.674710318226E+03   -0.36711E-03   -0.45142E-03 11776   0.557E-01    0.495E-02
DAV:   7    -0.674710258045E+03    0.60181E-04   -0.11061E-03 10656   0.520E-01    0.216E-02
DAV:   8    -0.674710231285E+03    0.26760E-04   -0.85621E-05  8032   0.135E-01    0.120E-02
DAV:   9    -0.674710214054E+03    0.17231E-04   -0.58313E-05  7712   0.953E-02    0.360E-03
DAV:  10    -0.674710222616E+03   -0.85616E-05   -0.11774E-04  7352   0.939E-02
   1 F= -.67471022E+03 E0= -.67471022E+03  d E =-.211341E-38
```

Transport needs the bands' slopes within a few kT of each edge, which a uniform mesh smooths over where a valley is narrow. So the levels were found on a 6×4×4 mesh, and its spacing was then halved, up to three times, wherever a band bends sharply near an edge. That gave 81 distinct k-points, 40 of them on the uniform mesh. 25 valence and 2 conduction bands come within 1.2 eV of the edges, and BoltzTraP2 fitted each by a Fourier series that reaches 176 Å in real space. The density, the levels and the fit took 17028 s on 16 CPUs (AMD EPYC).

These are the levels in eV that VASP returned at those k-points, beginning with the nearest to either edge. V1 is the highest valence level and C1 the lowest conduction level.

| k | V3 | V2 | V1 | C1 | C2 |
| --- | --- | --- | --- | --- | --- |
| (0, 0, 0.5) | 2.9410 | 3.0257 | 3.2611 | 5.2463 | 5.3497 |
| (0, 0, 0) | 3.0447 | 3.0519 | 3.1901 | 4.3670 | 6.7807 |
| (0, 0, 0.375) | 2.9522 | 3.0276 | 3.2536 | 4.9414 | 5.6843 |
| (0.083, 0, 0.375) | 2.9458 | 3.0350 | 3.2500 | 4.9821 | 5.7144 |
| (0, 0.125, −0.375) | 2.9613 | 3.0363 | 3.2475 | 5.0026 | 5.7231 |
| (0, 0.25, 0.5) | 2.9551 | 3.0627 | 3.2472 | 5.4412 | 5.5381 |
| (0.042, 0, 0) | 3.0445 | 3.0529 | 3.1896 | 4.3810 | 6.7836 |
| (0.167, 0, 0.5) | 2.9237 | 3.0495 | 3.2459 | 5.3801 | 5.4897 |
| (0.083, 0.125, −0.375) | 2.9535 | 3.0426 | 3.2441 | 5.0421 | 5.7527 |
| (0, 0, 0.062) | 3.0406 | 3.0494 | 3.1943 | 4.3859 | 6.6337 |
| (0, 0.062, 0) | 3.0463 | 3.0525 | 3.1888 | 4.3862 | 6.6953 |
| (0.167, 0.25, 0.5) | 2.9567 | 3.0741 | 3.2336 | 5.5651 | 5.6661 |
| (0, 0, 0.25) | 2.9857 | 3.0340 | 3.2325 | 4.6461 | 6.0745 |
| (0, 0.125, 0.25) | 2.9801 | 3.0542 | 3.2319 | 4.7088 | 6.1157 |
| (0.083, 0, 0.25) | 2.9851 | 3.0404 | 3.2294 | 4.6934 | 6.0994 |
| (0, 0.5, 0.5) | 2.9805 | 3.0936 | 3.2291 | 5.8449 | 5.9444 |
| (0.083, 0.125, 0.25) | 2.9801 | 3.0573 | 3.2289 | 4.7544 | 6.1399 |
| (0.042, 0, 0.062) | 3.0404 | 3.0505 | 3.1938 | 4.3998 | 6.6369 |
| (0.042, 0.062, 0) | 3.0458 | 3.0538 | 3.1883 | 4.4002 | 6.6996 |
| (0, 0.125, −0.25) | 2.9821 | 3.0420 | 3.2242 | 4.7148 | 6.1075 |
| (0, 0.062, −0.062) | 3.0388 | 3.0524 | 3.1917 | 4.4055 | 6.6390 |
| (0, 0.25, 0.25) | 2.9753 | 3.0766 | 3.2222 | 4.8905 | 6.2222 |
| (0.083, 0.125, −0.25) | 2.9799 | 3.0479 | 3.2215 | 4.7603 | 6.1321 |
| (0.167, 0, 0.25) | 2.9838 | 3.0550 | 3.2205 | 4.8278 | 6.1713 |
| (0.167, 0.5, 0.5) | 2.9803 | 3.0996 | 3.2170 | 5.9506 | 6.0514 |
| (0.167, 0.25, 0.25) | 2.9789 | 3.0818 | 3.2114 | 5.0509 | 6.3083 |
| (0, 0.25, −0.25) | 2.9774 | 3.0705 | 3.2096 | 4.8996 | 6.1996 |
| (0.042, 0.062, −0.062) | 3.0386 | 3.0535 | 3.1912 | 4.4193 | 6.6417 |
| (0.083, 0, 0) | 3.0440 | 3.0558 | 3.1880 | 4.4225 | 6.7838 |
| (0, 0, 0.125) | 3.0279 | 3.0444 | 3.2050 | 4.4414 | 6.4551 |
| (0, 0.125, 0.125) | 3.0224 | 3.0602 | 3.2038 | 4.5124 | 6.4858 |
| (0.083, 0, 0.125) | 3.0271 | 3.0492 | 3.2026 | 4.4945 | 6.4731 |
| (0.333, 0, 0.5) | 2.9249 | 3.0893 | 3.2020 | 5.7388 | 5.8574 |
| (0.083, 0.125, 0.125) | 3.0225 | 3.0621 | 3.2016 | 4.5631 | 6.5027 |
| (0.167, 0.25, −0.25) | 2.9662 | 3.0793 | 3.2008 | 5.0592 | 6.2863 |
| (0, 0.125, −0.125) | 3.0229 | 3.0546 | 3.1961 | 4.5160 | 6.4799 |
| (0.333, 0.25, 0.5) | 2.9580 | 3.1021 | 3.1960 | 5.8979 | 6.0040 |
| (0.167, 0, 0.125) | 3.0240 | 3.0615 | 3.1959 | 4.6433 | 6.5193 |
| (0.083, 0.125, −0.125) | 3.0216 | 3.0589 | 3.1939 | 4.5666 | 6.4960 |
| (0, 0.5, 0.25) | 2.9694 | 3.1044 | 3.1929 | 5.4075 | 5.6170 |
| (0, 0.25, 0.125) | 3.0162 | 3.0796 | 3.1922 | 4.7126 | 6.1647 |
| (0.083, 0.25, 0.125) | 3.0161 | 3.0801 | 3.1904 | 4.7576 | 6.1883 |
| (0.167, 0.125, −0.125) | 3.0174 | 3.0699 | 3.1877 | 4.7094 | 6.5376 |
| (0.333, 0, 0.25) | 2.9736 | 3.0930 | 3.1865 | 5.2851 | 6.3556 |
| (0.167, 0.5, 0.25) | 2.9762 | 3.1043 | 3.1861 | 5.5318 | 5.7357 |
| (0.333, 0.5, 0.5) | 2.9757 | 3.1178 | 3.1860 | 6.2309 | 6.3309 |
| (0, 0.125, 0) | 3.0488 | 3.0559 | 3.1849 | 4.4427 | 6.5267 |
| (0.25, 0, 0.125) | 3.0172 | 3.0781 | 3.1853 | 4.8649 | 6.5380 |
| (0.083, 0.125, 0) | 3.0460 | 3.0605 | 3.1829 | 4.4956 | 6.5465 |
| (0.167, 0, 0) | 3.0407 | 3.0663 | 3.1822 | 4.5772 | 6.7395 |
| (0.333, 0.25, 0.25) | 2.9869 | 3.0978 | 3.1800 | 5.4662 | 6.4582 |
| (0, 0.25, −0.125) | 3.0178 | 3.0779 | 3.1790 | 4.7176 | 6.1742 |
| (0.25, 0.125, −0.125) | 3.0095 | 3.0847 | 3.1782 | 4.9236 | 6.5537 |
| (0.167, 0.125, 0) | 3.0410 | 3.0700 | 3.1776 | 4.6438 | 6.6039 |
| (0.083, 0.25, −0.125) | 3.0167 | 3.0798 | 3.1773 | 4.7626 | 6.1973 |
| (0.333, 0.25, −0.25) | 2.9555 | 3.1046 | 3.1757 | 5.4718 | 6.4421 |
| (0.25, 0, 0) | 3.0332 | 3.0816 | 3.1738 | 4.8059 | 6.5992 |
| (0.25, 0.125, 0) | 3.0328 | 3.0830 | 3.1697 | 4.8646 | 6.6129 |
| (0, 0.25, 0) | 3.0482 | 3.0725 | 3.1695 | 4.6508 | 6.1340 |
| (0.083, 0.25, 0) | 3.0463 | 3.0747 | 3.1680 | 4.6973 | 6.1577 |
| (0.333, 0.5, 0.25) | 2.9801 | 3.1117 | 3.1657 | 5.8659 | 6.0545 |
| (0.167, 0.25, 0) | 3.0409 | 3.0803 | 3.1639 | 4.8297 | 6.2270 |
| (0.333, 0, 0) | 3.0219 | 3.0991 | 3.1628 | 5.0838 | 6.3486 |
| (0, 0.375, −0.125) | 3.0099 | 3.1030 | 3.1588 | 5.0060 | 5.7782 |
| (0.083, 0.375, −0.125) | 3.0100 | 3.1027 | 3.1579 | 5.0445 | 5.8058 |
| (0.333, 0.25, 0) | 3.0189 | 3.0998 | 3.1495 | 5.2808 | 6.4338 |
| (0.5, 0.5, 0.5) | 2.9630 | 3.1485 | 3.1485 | 6.5307 | 6.5307 |
| (0, 0.375, 0) | 3.0444 | 3.0946 | 3.1465 | 4.9479 | 5.7348 |
| (0.5, 0.25, 0.5) | 2.9444 | 3.1459 | 3.1459 | 6.2976 | 6.2976 |
| (0.083, 0.375, 0) | 3.0432 | 3.0953 | 3.1456 | 4.9874 | 5.7629 |
| (0.5, 0, 0.5) | 2.9188 | 3.1423 | 3.1423 | 6.1869 | 6.1869 |
| (0.5, 0.25, −0.25) | 2.9345 | 3.1402 | 3.1402 | 6.0136 | 6.0136 |
| (0.5, 0, 0.25) | 2.9526 | 3.1392 | 3.1392 | 5.8741 | 5.8741 |
| (0.5, 0.5, 0.25) | 2.9656 | 3.1361 | 3.1361 | 6.3123 | 6.3123 |
| (0.5, 0.25, 0.25) | 2.9772 | 3.1352 | 3.1352 | 6.0129 | 6.0129 |
| (0.5, 0, 0) | 2.9974 | 3.1338 | 3.1338 | 5.7158 | 5.7158 |
| (0.5, 0.25, 0) | 2.9881 | 3.1262 | 3.1262 | 5.8632 | 5.8632 |
| (0.333, 0.5, 0) | 3.0154 | 3.1118 | 3.1260 | 5.7015 | 5.9048 |
| (0.167, 0.5, 0) | 3.0374 | 3.1139 | 3.1249 | 5.3483 | 5.5626 |
| (0, 0.5, 0) | 3.0422 | 3.1180 | 3.1223 | 5.2167 | 5.4343 |
| (0.5, 0.5, 0) | 2.9770 | 3.1192 | 3.1192 | 6.1796 | 6.1796 |

BoltzTraP2 returned 3.2610 eV for the valence band's top and 4.3670 eV for the conduction band's bottom. Their difference is a gap of 1.106 eV, against 1.075 eV in the run that relaxed the cell, which had rVV10 and other settings. A semilocal gap is too narrow, and a hybrid functional widens it by mixing in exact exchange. In separate runs in our DFT code, the dielectric-dependent hybrid of r²SCAN made this state's gap 2.269 eV wider than r²SCAN did, so for transport the two sides were moved that much further apart. That matters only for carriers that heat excites across it, and leaves the masses as they are.

A series can swing between its points, so 36 further k-points beside the edges were calculated and kept out of the fit:

| k | V1 calculated | V1 fitted | C1 calculated | C1 fitted |
| --- | --- | --- | --- | --- |
| (−0.007, 0.007, −0.018) | 3.1904 | 3.1904 | 4.3692 | 4.3693 |
| (0.019, −0.039, −0.013) | 3.1899 | 3.1899 | 4.3782 | 4.3783 |
| (−0.047, −0.024, 0.048) | 3.1913 | 3.1914 | 4.3990 | 4.3990 |
| (0.038, −0.102, 0.088) | 3.1916 | 3.1916 | 4.4667 | 4.4665 |
| (−0.007, 0.007, 0.232) | 3.2289 | 3.2289 | 4.6110 | 4.6138 |
| (0.019, −0.039, 0.237) | 3.2278 | 3.2278 | 4.6301 | 4.6317 |
| (−0.047, −0.024, 0.298) | 3.2399 | 3.2401 | 4.7680 | 4.7554 |
| (0.038, −0.102, 0.338) | 3.2429 | 3.2430 | 4.8996 | 4.8892 |
| (−0.007, 0.007, 0.482) | 3.2610 | 3.2609 | 5.2247 | 5.2366 |
| (0.019, −0.039, 0.487) | 3.2604 | 3.2603 | 5.2413 | 5.2316 |
| (−0.047, −0.024, −0.452) | 3.2588 | 3.2587 | 5.1623 | 5.1851 |
| (0.038, −0.102, −0.412) | 3.2553 | 3.2551 | 5.0810 | 5.1202 |
| (−0.007, 0.257, −0.018) | 3.1674 | 3.1676 | 4.6681 | 4.6667 |
| (0.019, 0.211, −0.013) | 3.1746 | 3.1744 | 4.5771 | 4.5800 |
| (−0.047, 0.226, 0.048) | 3.1785 | 3.1782 | 4.6262 | 4.6287 |
| (0.038, 0.148, 0.088) | 3.1942 | 3.1941 | 4.5165 | 4.5181 |
| (−0.007, 0.257, 0.482) | 3.2468 | 3.2467 | 5.4274 | 5.4544 |
| (0.019, 0.211, 0.487) | 3.2509 | 3.2509 | 5.3730 | 5.3622 |
| (−0.047, 0.226, −0.452) | 3.2459 | 3.2459 | 5.3332 | 5.3568 |
| (0.038, 0.148, −0.412) | 3.2495 | 3.2495 | 5.1281 | 5.1350 |
| (0.159, 0.007, −0.018) | 3.1831 | 3.1831 | 4.5622 | 4.5618 |
| (0.185, −0.039, −0.013) | 3.1805 | 3.1803 | 4.6306 | 4.6324 |
| (0.12, −0.024, 0.048) | 3.1877 | 3.1878 | 4.4920 | 4.4909 |
| (0.205, −0.102, 0.088) | 3.1802 | 3.1802 | 4.7478 | 4.7540 |
| (0.159, 0.007, 0.232) | 3.2183 | 3.2182 | 4.7807 | 4.7804 |
| (0.185, −0.039, 0.237) | 3.2139 | 3.2140 | 4.8518 | 4.8504 |
| (0.12, −0.024, 0.298) | 3.2344 | 3.2343 | 4.8443 | 4.8408 |
| (0.205, −0.102, 0.338) | 3.2241 | 3.2255 | 5.1291 | 5.1420 |
| (0.159, 0.007, 0.482) | 3.2470 | 3.2469 | 5.3500 | 5.3599 |
| (0.185, −0.039, 0.487) | 3.2419 | 3.2425 | 5.4058 | 5.4063 |
| (0.12, −0.024, −0.452) | 3.2523 | 3.2518 | 5.2254 | 5.2486 |
| (0.205, −0.102, −0.412) | 3.2340 | 3.2357 | 5.2934 | 5.3419 |
| (0.159, 0.257, 0.482) | 3.2344 | 3.2342 | 5.5432 | 5.5669 |
| (0.185, 0.211, 0.487) | 3.2338 | 3.2345 | 5.5296 | 5.5207 |
| (0.12, 0.226, −0.452) | 3.2401 | 3.2397 | 5.3915 | 5.4170 |
| (0.205, 0.148, −0.412) | 3.2296 | 3.2312 | 5.3355 | 5.3611 |

Over all the bands, weighted by how near each level is to its edge, the root mean square miss is 1.0 meV. The series doesn't overshoot the calculated edges.

### Valleys and band edges

A valley is a minimum of a band's distance from the gap. Minima with a barrier of under 15 meV between them count as one valley, which is placed at a point of symmetry if it holds one, and its depth is that of its lowest point. These lie within 0.3 eV of their edge. Copies are those that symmetry makes, less any that are joined in that way, and more copies or bands hold more carriers at the same energy.

| Carriers | k | Depth (eV) | Copies | Bands |
| --- | --- | --- | --- | --- |
| holes | (0, 0, 0.5) | 0.000 | 1 | 1 |
| holes | (0.5, 0.5, 0.5) | 0.113 | 1 | 1 |
| holes | (0.5, 0, 0) | 0.264 | 1 | 1 |
| electrons | (0, 0, 0) | 0.000 | 1 | 1 |

The highest valence band is 0.14 eV wide among the calculated points, and the lowest conduction band 2.16 eV.

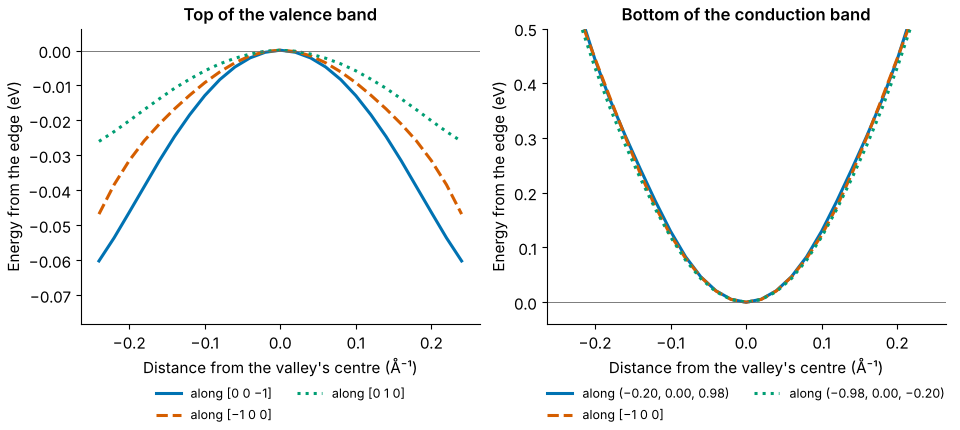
The interpolated bands of Zn3Ag2As2O9 (F2) near each edge, in r²SCAN, along the three principal axes of that side's conductivity. Thick lines are the band at the edge, and thin ones any of the next three that come into view. The two panels have their own scales.

The band at the holes' edge, in eV from that edge, through k = (0, 0, 0.5):

| Distance (Å⁻¹) | Along [0 0 −1] | Along [−1 0 0] | Along [0 1 0] |
| --- | --- | --- | --- |
| −0.24 | −0.0602 | −0.0468 | −0.0260 |
| −0.22 | −0.0536 | −0.0384 | −0.0232 |
| −0.20 | −0.0463 | −0.0315 | −0.0201 |
| −0.18 | −0.0389 | −0.0258 | −0.0169 |
| −0.16 | −0.0315 | −0.0210 | −0.0138 |
| −0.14 | −0.0246 | −0.0167 | −0.0108 |
| −0.12 | −0.0184 | −0.0128 | −0.0082 |
| −0.10 | −0.0129 | −0.0092 | −0.0058 |
| −0.08 | −0.0083 | −0.0061 | −0.0038 |
| −0.06 | −0.0047 | −0.0035 | −0.0022 |
| −0.04 | −0.0021 | −0.0015 | −0.0010 |
| −0.02 | −0.0005 | −0.0003 | −0.0002 |
| 0.00 | 0.0001 | 0.0001 | 0.0001 |
| 0.02 | −0.0005 | −0.0003 | −0.0002 |
| 0.04 | −0.0021 | −0.0015 | −0.0010 |
| 0.06 | −0.0047 | −0.0035 | −0.0022 |
| 0.08 | −0.0083 | −0.0061 | −0.0038 |
| 0.10 | −0.0129 | −0.0092 | −0.0058 |
| 0.12 | −0.0184 | −0.0128 | −0.0082 |
| 0.14 | −0.0246 | −0.0167 | −0.0108 |
| 0.16 | −0.0315 | −0.0210 | −0.0138 |
| 0.18 | −0.0389 | −0.0258 | −0.0169 |
| 0.20 | −0.0463 | −0.0315 | −0.0201 |
| 0.22 | −0.0536 | −0.0384 | −0.0232 |
| 0.24 | −0.0602 | −0.0468 | −0.0260 |

Its rise is its mean move away from the gap at ±0.04 Å⁻¹, and a parabola has m/mₑ = 3.81 eV Å² × k² over that rise. These masses are the fitted series' at this one point, and the next section's average over all the warm carriers.

| Along | Rise (meV) | Mass (mₑ) |
| --- | --- | --- |
| [0 0 −1] | 2.20 | 2.8 |
| [−1 0 0] | 1.60 | 3.8 |
| [0 1 0] | 1.10 | 5.5 |

The band at the electrons' edge, in eV from that edge, through k = (0, 0, 0):

| Distance (Å⁻¹) | Along (−0.20, 0.00, 0.98) | Along [−1 0 0] | Along (−0.98, 0.00, −0.20) |
| --- | --- | --- | --- |
| −0.24 | 0.6267 | 0.6000 | 0.6005 |
| −0.22 | 0.5297 | 0.5193 | 0.5111 |
| −0.20 | 0.4435 | 0.4453 | 0.4286 |
| −0.18 | 0.3698 | 0.3732 | 0.3547 |
| −0.16 | 0.3046 | 0.3024 | 0.2878 |
| −0.14 | 0.2434 | 0.2349 | 0.2264 |
| −0.12 | 0.1845 | 0.1743 | 0.1699 |
| −0.10 | 0.1298 | 0.1226 | 0.1194 |
| −0.08 | 0.0829 | 0.0800 | 0.0766 |
| −0.06 | 0.0465 | 0.0460 | 0.0432 |
| −0.04 | 0.0210 | 0.0206 | 0.0193 |
| −0.02 | 0.0054 | 0.0051 | 0.0049 |
| 0.00 | 0.0000 | 0.0000 | 0.0000 |
| 0.02 | 0.0054 | 0.0051 | 0.0049 |
| 0.04 | 0.0210 | 0.0206 | 0.0193 |
| 0.06 | 0.0465 | 0.0460 | 0.0432 |
| 0.08 | 0.0829 | 0.0800 | 0.0766 |
| 0.10 | 0.1298 | 0.1226 | 0.1194 |
| 0.12 | 0.1845 | 0.1743 | 0.1699 |
| 0.14 | 0.2434 | 0.2349 | 0.2264 |
| 0.16 | 0.3046 | 0.3024 | 0.2878 |
| 0.18 | 0.3698 | 0.3732 | 0.3547 |
| 0.20 | 0.4435 | 0.4453 | 0.4286 |
| 0.22 | 0.5297 | 0.5193 | 0.5111 |
| 0.24 | 0.6267 | 0.6000 | 0.6005 |

Its rises and masses are found in the same way.

| Along | Rise (meV) | Mass (mₑ) |
| --- | --- | --- |
| (−0.20, 0.00, 0.98) | 21.00 | 0.29 |
| [−1 0 0] | 20.60 | 0.30 |
| (−0.98, 0.00, −0.20) | 19.30 | 0.32 |

### Effective masses

The mass that counts for conduction averages over every valley and band that the carriers occupy. With one time τ between collisions, σ = ne²τ/m, so the calculated σ/τ and n give the tensor 1/m without any knowledge of τ.

For holes at 300 K, BoltzTraP2 returned these densities and conductivities, with σ/τ in 10¹⁶ S/(m s):

| Fermi level into the band (eV) | Holes per cm³ | xx | xy | xz | yy | yz | zz |
| --- | --- | --- | --- | --- | --- | --- | --- |
| −0.260 | 1.23×10¹⁶ | 0.0020 | 0.0000 | 0.0002 | 0.0058 | 0.0000 | 0.0078 |
| −0.240 | 2.66×10¹⁶ | 0.0044 | 0.0000 | 0.0004 | 0.0127 | 0.0000 | 0.0169 |
| −0.220 | 5.76×10¹⁶ | 0.0096 | 0.0000 | 0.0009 | 0.0275 | 0.0000 | 0.0367 |
| −0.200 | 1.25×10¹⁷ | 0.0208 | 0.0000 | 0.0020 | 0.0596 | 0.0000 | 0.0795 |
| −0.180 | 2.70×10¹⁷ | 0.0452 | 0.0000 | 0.0043 | 0.1291 | 0.0000 | 0.1724 |
| −0.160 | 5.86×10¹⁷ | 0.0978 | 0.0000 | 0.0093 | 0.2797 | 0.0000 | 0.3735 |
| −0.140 | 1.27×10¹⁸ | 0.2118 | 0.0000 | 0.0202 | 0.6056 | 0.0000 | 0.8087 |
| −0.120 | 2.75×10¹⁸ | 0.4577 | 0.0000 | 0.0435 | 1.3103 | 0.0000 | 1.7490 |
| −0.100 | 5.93×10¹⁸ | 0.9863 | 0.0000 | 0.0931 | 2.8285 | 0.0000 | 3.7726 |
| −0.080 | 1.28×10¹⁹ | 2.1107 | 0.0000 | 0.1964 | 6.0770 | 0.0000 | 8.0920 |
| −0.060 | 2.72×10¹⁹ | 4.4528 | 0.0000 | 0.4016 | 12.9283 | 0.0000 | 17.1540 |
| −0.040 | 5.70×10¹⁹ | 9.1306 | 0.0000 | 0.7690 | 26.9645 | 0.0000 | 35.5109 |

Between those rows, the 1.0×10¹⁷ holes per cm³ of a net doping of 10¹⁷ have this σ/τ, in the same unit:

```
    0.016699     0.000000     0.001596
    0.000000     0.047728     0.000000
    0.001596     0.000000     0.063749
```

Dividing by ne²/mₑ = 0.2818, also in that unit, gives 1/m in 1/mₑ:

```
    0.05926     0.00000     0.00566
    0.00000     0.16937     0.00000
    0.00566     0.00000     0.22622
```

Its principal masses are 4.4 along [0 0 −1], 5.9 along [−1 0 0] and 17 along [0 −1 0]. The conductivity mass of grains side by side is their harmonic mean, 6.60 mₑ. The Fermi level lies 0.206 eV from the edge, inside the gap, where one parabolic band of free electrons would hold 8.78×10¹⁵ per cm³. The density-of-states mass is therefore (1.00×10¹⁷/8.78×10¹⁵)^(2/3) = 5.06 mₑ.

With four different tenths of the k-points left out of the fit, though never the two at the edges, the conductivity mass is 6.636, 6.622, 6.574 and 6.611. Its largest change, 0.040 mₑ, is taken as the error from the sampling.

For electrons at 300 K, BoltzTraP2 returned these densities and conductivities, with σ/τ in 10¹⁶ S/(m s):

| Fermi level into the band (eV) | Electrons per cm³ | xx | xy | xz | yy | yz | zz |
| --- | --- | --- | --- | --- | --- | --- | --- |
| −0.150 | 1.27×10¹⁶ | 0.1114 | 0.0000 | −0.0018 | 0.1156 | 0.0000 | 0.1196 |
| −0.130 | 2.74×10¹⁶ | 0.2411 | 0.0000 | −0.0039 | 0.2502 | 0.0000 | 0.2590 |
| −0.110 | 5.93×10¹⁶ | 0.5212 | 0.0000 | −0.0085 | 0.5410 | 0.0000 | 0.5599 |
| −0.090 | 1.28×10¹⁷ | 1.1232 | 0.0000 | −0.0182 | 1.1658 | 0.0000 | 1.2068 |
| −0.070 | 2.74×10¹⁷ | 2.4051 | 0.0000 | −0.0388 | 2.4961 | 0.0000 | 2.5842 |
| −0.050 | 5.79×10¹⁷ | 5.0820 | 0.0000 | −0.0812 | 5.2733 | 0.0000 | 5.4613 |
| −0.030 | 1.19×10¹⁸ | 10.4664 | 0.0000 | −0.1647 | 10.8554 | 0.0000 | 11.2509 |
| −0.010 | 2.35×10¹⁸ | 20.6117 | 0.0000 | −0.3164 | 21.3590 | 0.0000 | 22.1681 |
| +0.010 | 4.35×10¹⁸ | 37.9690 | 0.0000 | −0.5675 | 39.2873 | 0.0000 | 40.8689 |
| +0.030 | 7.41×10¹⁸ | 64.4356 | 0.0000 | −0.9524 | 66.5355 | 0.0000 | 69.4293 |
| +0.050 | 1.16×10¹⁹ | 100.5880 | 0.0000 | −1.5205 | 103.6460 | 0.0000 | 108.5130 |
| +0.070 | 1.70×10¹⁹ | 145.8250 | 0.0000 | −2.3453 | 150.0440 | 0.0000 | 157.5000 |
| +0.090 | 2.34×10¹⁹ | 198.9940 | 0.0000 | −3.5341 | 204.7380 | 0.0000 | 215.1270 |
| +0.110 | 3.07×10¹⁹ | 258.8750 | 0.0000 | −5.2043 | 266.7700 | 0.0000 | 279.9890 |
| +0.130 | 3.90×10¹⁹ | 324.4140 | 0.0000 | −7.4176 | 335.3540 | 0.0000 | 350.8170 |
| +0.150 | 4.81×10¹⁹ | 394.8020 | 0.0000 | −10.1363 | 409.8350 | 0.0000 | 426.5640 |

Between those rows, the 1.0×10¹⁷ electrons per cm³ of a net doping of 10¹⁷ have this σ/τ, in the same unit:

```
    0.8790     0.0000    -0.0142
    0.0000     0.9124     0.0000
   -0.0142     0.0000     0.9444
```

Dividing by ne²/mₑ = 0.2818, also in that unit, gives 1/m in 1/mₑ:

```
    3.119     0.000    -0.051
    0.000     3.238     0.000
   -0.051     0.000     3.351
```

Its principal masses are 0.30 along (−0.20, 0.00, 0.98), 0.31 along [−1 0 0] and 0.32 along (0.98, 0.00, 0.20). The conductivity mass of grains side by side is their harmonic mean, 0.309 mₑ. The Fermi level lies 0.096 eV from the edge, inside the gap, where one parabolic band of free electrons would hold 5.98×10¹⁷ per cm³. The density-of-states mass is therefore (1.00×10¹⁷/5.98×10¹⁷)^(2/3) = 0.304 mₑ.

With four different tenths of the k-points left out of the fit, though never the two at the edges, the conductivity mass is 0.3089, 0.3086, 0.3080 and 0.3099. Its largest change, 9.9×10⁻⁴ mₑ, is taken as the error from the sampling. BoltzTraP2's four fits and sums, for both carriers, took 20 s on 4 CPUs (AMD EPYC).

Hotter carriers reach further from the edge, where a band is no longer a parabola and other valleys begin:

| Carriers | T (K) | Lightest | Middle | Heaviest | Conductivity mass | Density-of-states mass |
| --- | --- | --- | --- | --- | --- | --- |
| holes | 300 | 4.42 | 5.90 | 16.9 | 6.60 | 5.06 |
| holes | 600 | 8.38 | 8.87 | 29.8 | 11.3 | 5.10 |
| holes | 900 | 12.9 | 13.2 | over 30 | 17.0 | 5.04 |
| electrons | 300 | 0.297 | 0.309 | 0.322 | 0.309 | 0.304 |
| electrons | 600 | 0.309 | 0.323 | 0.336 | 0.322 | 0.310 |
| electrons | 900 | 0.322 | 0.337 | 0.351 | 0.336 | 0.317 |

### The undoped crystal

A band holds carriers as N = 2(m kT/2πħ²)^(3/2) levels at its edge would, with m the density-of-states mass above. Heat then excites nᵢ = √(N_c N_v) exp(−E_g/2kT) of each kind. The gap is 1.106 + 2.269 = 3.375 eV, with the correction from the dielectric-dependent hybrid of r²SCAN, and is kept at its value for atoms at rest. Hybrids differ in how much exact exchange they mix in, and so in the gap. In the calculation of this polymorph's optics, HSE06 widens it by 2.330 − 1.075 = 1.255 eV. That would multiply nᵢ at 300 K by exp((2.269 − 1.255) eV/2kT), which is about 3.3×10⁸, and shows how uncertain nᵢ is.

| T (K) | N_c (per cm³) | N_v (per cm³) | E_g/2kT | nᵢ (per cm³) | Fermi level above the valence top (eV) |
| --- | --- | --- | --- | --- | --- |
| 300 | 4.20×10¹⁸ | 2.86×10²⁰ | 65.27 | 1.55×10⁻⁹ | 1.742 |
| 600 | 1.23×10¹⁹ | 8.18×10²⁰ | 32.64 | 6.71×10⁵ | 1.796 |
| 900 | 2.33×10¹⁹ | 1.47×10²¹ | 21.76 | 6.58×10¹⁰ | 1.848 |

### The Hall effect

With one kind of carrier alone, a Hall measurement gives n/r in place of the carriers' density n. With one time between collisions, the factor r is 1 for a single parabolic band, and departs from it where bands are warped or where light and heavy carriers conduct together. The sums were taken on a mesh of 63×49×49. For each carrier, S is the sum of v²(−∂f/∂E) along an axis, in 1/mₑ, and A is that of the slopes times the band's curvature in the plane of two axes, in 1/mₑ². For a field along axis 3, r₃ = A₁₂/(S₁S₂), and likewise for the others. None is given where the carriers would have to move along an axis with a mass over 3, since they would hop. A time that changes with energy would raise r. The fit and these sums took 11 s on 16 CPUs (AMD EPYC).

For electrons, axes 1, 2 and 3 lie along (−0.17, 0.00, 0.99), [−1 0 0] and (0.99, 0.00, 0.17).

| T (K) | Per cm³ | S₁ | S₂ | S₃ | A₂₃ | A₁₃ | A₁₂ | r₁ | r₂ | r₃ |
| --- | --- | --- | --- | --- | --- | --- | --- | --- | --- | --- |
| 300 | 10¹⁷ | 3.352 | 3.232 | 3.098 | 10.02 | 10.39 | 10.84 | 1.00 | 1.00 | 1.00 |
| 300 | 10¹⁹ | 3.323 | 3.170 | 3.063 | 9.714 | 10.18 | 10.54 | 1.00 | 1.00 | 1.00 |
| 300 | 10²⁰ | 2.934 | 2.877 | 2.691 | 7.742 | 7.881 | 8.445 | 1.00 | 1.00 | 1.00 |
| 600 | 10¹⁷ | 3.234 | 3.097 | 2.974 | 9.234 | 9.639 | 10.04 | 1.00 | 1.00 | 1.00 |
| 600 | 10¹⁹ | 3.200 | 3.061 | 2.939 | 9.022 | 9.429 | 9.822 | 1.00 | 1.00 | 1.00 |
| 600 | 10²⁰ | 2.897 | 2.811 | 2.661 | 7.493 | 7.704 | 8.158 | 1.00 | 1.00 | 1.00 |
| 900 | 10¹⁷ | 3.102 | 2.969 | 2.849 | 8.501 | 8.874 | 9.257 | 1.01 | 1.00 | 1.01 |
| 900 | 10¹⁹ | 3.074 | 2.942 | 2.821 | 8.343 | 8.708 | 9.089 | 1.01 | 1.00 | 1.01 |
| 900 | 10²⁰ | 2.861 | 2.730 | 2.627 | 7.196 | 7.523 | 7.839 | 1.00 | 1.00 | 1.00 |

### Limits

A mass's error bar is its largest change when a tenth of the k-points is left out of the fit. That covers the sampling alone, and not the functional or the model. Spin–orbit coupling is left out of F2-1, though heavy elements make up much of a band edge in the run that relaxed the cell, so that side's mass is uncertain. No Boltzmann mobility is given for holes. The holes' conductivity mass is over 3 electron masses, so they would go only about an atomic spacing between collisions, and band transport doesn't describe them. No Boltzmann mobility is given for electrons. It would need the static permittivity and the elastic constants of this cell from DFT. Whether the crystal can be doped is a question for its defects.
